# Simulated properties of Sr3V5F26, polymorph S42

The nominal charges in Sr3V5F26 are Sr +2, V +4 and F -1. A structure search gave the polymorphs and their orderings their names. “The learned potential” is the interatomic potential of that search. Our DFT code, like VASP, is a plane-wave DFT code. r²SCAN+EpsX is a hybrid whose share of exact exchange is set by the crystal's calculated ε∞. These logs supplement a report on the compound, whose other calculations supply the inputs that aren't derived here.

S42, an ordered state, as relaxed in r²SCAN+rVV10 with no U, in fractional coordinates:
P1; a 5.352, b 8.848, c 10.761, α 109.7, β 93.4, γ 103.5
Sr 0.561 0.753 0.832
Sr 0.374 0.302 0.452
Sr 0.395 0.462 0.090
V 0.967 0.441 0.748
V 0.174 0.060 0.724
V 0.003 0.833 0.173
V 0.794 0.188 0.151
V 0.696 0.711 0.446
F 0.734 0.683 0.035
F 0.273 0.463 0.673
F 0.196 0.691 0.179
F 0.172 0.987 0.328
F 0.923 0.970 0.800
F 0.803 0.363 0.574
F 0.795 0.380 0.121
F 0.964 0.906 0.555
F 0.362 0.916 0.726
F 0.980 0.282 0.317
F 0.491 0.838 0.454
F 0.204 0.525 0.907
F 0.764 0.737 0.274
F 0.783 0.979 0.179
F 0.354 0.214 0.880
F 0.506 0.201 0.236
F 0.956 0.216 0.723
F 0.443 0.515 0.338
F 0.160 0.883 0.048
F 0.101 0.200 0.083
F 0.691 0.430 0.824
F 0.354 0.152 0.621
F 0.615 0.047 0.994
F 0.935 0.602 0.426
F 0.988 0.661 0.773
F 0.598 0.653 0.589
Sr has 8 or 9 F at 2.41–2.95 Å; V has 6 F at 1.73–2.00 Å.
By those neighbours, the Sr polyhedra share corners and edges with one another and form sheets; the V polyhedra share corners with one another and form isolated groups. All the bonds between cations and anions together form a three-dimensional network.

A calculation below may use another cell or other axes, or relax the structure again.

## Magnetism of Sr3V5F26, polymorph S42

These runs look for the magnetic ground state. They fix a Hubbard U, try several fillings of the open shells, and go on to compare spin orders where there are any to compare.

Starting structure, polymorph S42, as r²SCAN+rVV10 relaxed it
atoms  volume (Å³ an atom)
34     13.560

Our DFT code, linear response in r²SCAN+U, polymorph S42, in a first state, with U in = V 4.0 eV, cell repeated 2×1×1
Crystal: 68 atoms, lattice volume = 922.068 Å³
V (atom 26 and its equivalents): n₀ = 2.8203, χ₀ = -0.2986 eV⁻¹, χ = -0.1199 eV⁻¹, U = 4.990 eV
V (atom 27 and its equivalents): n₀ = 2.8070, χ₀ = -0.3041 eV⁻¹, χ = -0.1196 eV⁻¹, U = 5.073 eV
V (atom 28 and its equivalents): n₀ = 2.8145, χ₀ = -0.3028 eV⁻¹, χ = -0.1194 eV⁻¹, U = 5.075 eV
V (atom 29 and its equivalents): n₀ = 2.8221, χ₀ = -0.3005 eV⁻¹, χ = -0.1202 eV⁻¹, U = 4.993 eV
V (atom 30 and its equivalents): n₀ = 2.8448, χ₀ = -0.3063 eV⁻¹, χ = -0.1188 eV⁻¹, U = 5.154 eV

Our DFT code, linear response in r²SCAN+U, polymorph S42, in the lowest state of the search below, with U in = V 5.06 eV, cell repeated 2×1×1
Crystal: 68 atoms, lattice volume = 922.068 Å³
V (atom 26 and its equivalents): n₀ = 2.7821, χ₀ = -0.2898 eV⁻¹, χ = -0.1185 eV⁻¹, U = 4.987 eV
V (atom 27 and its equivalents): n₀ = 2.7687, χ₀ = -0.2953 eV⁻¹, χ = -0.1183 eV⁻¹, U = 5.068 eV
V (atom 28 and its equivalents): n₀ = 2.7768, χ₀ = -0.2942 eV⁻¹, χ = -0.1180 eV⁻¹, U = 5.072 eV
V (atom 29 and its equivalents): n₀ = 2.7838, χ₀ = -0.2917 eV⁻¹, χ = -0.1188 eV⁻¹, U = 4.988 eV
V (atom 30 and its equivalents): n₀ = 2.8072, χ₀ = -0.2979 eV⁻¹, χ = -0.1175 eV⁻¹, U = 5.152 eV

U by element, polymorph S42. The U used comes from the state before the last search, as the mean over that element's sites, and the last column is how far it moves when recalculated in that search's lowest state
element  U used (eV)  from             change (eV)
V        5.06         linear response  -0.01

Occupation-matrix control in r²SCAN+U, polymorph S42, V with 1 electrons: 5 of 5 starts converged (the shell has 5 high-spin fillings), and the lowest 5 are listed
start            above lowest (eV an ion)  gap (eV)  moments (μB)
↑ xz, ↓ none     0.0000                    3.34      V |m| 0.77 to 0.79
↑ yz, ↓ none     0.0000                    3.34      V |m| 0.77 to 0.79
↑ x2-y2, ↓ none  0.0000                    3.34      V |m| 0.77 to 0.79
↑ z2, ↓ none     0.0000                    3.34      V |m| 0.77 to 0.79
↑ xy, ↓ none     0.0679                    2.99      V |m| 0.77 to 0.79

Our DFT code, U-ramping in r²SCAN+U, polymorph S42 (some columns)
ramp step   1: up U = 0.0000 eV  F+E_penalty+E_count = -46345.91965551 eV  (n_scf = 46, accepted)
ramp step   2: up U = 0.2500 eV  F+E_penalty+E_count = -46344.96186457 eV  (n_scf = 17, accepted)
ramp step   3: up U = 0.5000 eV  F+E_penalty+E_count = -46344.00810270 eV  (n_scf = 18, accepted)
ramp step   4: up U = 1.0000 eV  F+E_penalty+E_count = -46342.11219692 eV  (n_scf = 20, accepted)
ramp step   5: up U = 1.5000 eV  F+E_penalty+E_count = -46340.23139958 eV  (n_scf = 21, accepted)
ramp step   6: up U = 2.2500 eV  F+E_penalty+E_count = -46337.43819557 eV  (n_scf = 22, accepted)
ramp step   7: up U = 3.0000 eV  F+E_penalty+E_count = -46334.67865732 eV  (n_scf = 22, accepted)
ramp step   8: up U = 3.7500 eV  F+E_penalty+E_count = -46331.95318162 eV  (n_scf = 23, accepted)
ramp step   9: up U = 4.5000 eV  F+E_penalty+E_count = -46329.26233924 eV  (n_scf = 24, accepted)
ramp step  10: up U = 5.0600 eV  F+E_penalty+E_count = -46327.27615542 eV  (n_scf = 23, accepted)

The routes to the ground state at that U, polymorph S42. Each is named for its start, which the run is free to leave. The fillings tried have the nominal charge's count of electrons, or one within an electron of it. Where none of them beat the state that the search began with, an element's lowest filling is that state's
route                          E (eV)        gap (eV)  moments (μB)
lowest of all                  -46327.27777  3.365     V -0.77,+0.79,+0.78,+0.79,+0.78
each element's lowest filling  -46327.27615  3.341     V +0.77,+0.79,+0.78,+0.79,+0.78
Our code's search              -46327.27777  3.365     V -0.77,+0.79,+0.78,+0.79,+0.78
U-ramping                      -46327.27616  3.341     V +0.77,+0.79,+0.78,+0.79,+0.78

Unlike fillings after relaxation of the cell and atoms in r²SCAN+U+D4, polymorph S42. The spin orders are calculated on filling 1
state      atoms  volume (Å³ an atom)  space group  E (eV)        gap (eV)  moments (μB)
filling 1  34     14.268               P1           -46328.84783  3.363     V +0.78,+0.80,+0.78,+0.80,+0.79
filling 2  34     14.317               P1           -46328.68087  3.17      V +0.78,+0.80,+0.79,+0.80,+0.79

The same in HSE06+D4, polymorph S42
state      E (eV)        gap (eV)  moments (μB)
filling 1  -46249.53125  3.316     V +0.75,+0.77,+0.75,+0.77,+0.76
filling 2  -46249.39623  3.273     V +0.75,+0.77,+0.76,+0.77,+0.76

The primitive cell to which the supercells and wavevectors below refer, and its spins, polymorph S42
a =   5.6960  -0.0389   0.0311  (Å; length 5.696)
b =  -2.1666   8.5503   0.0658  (Å; length 8.821)
c =  -0.9403  -3.8584   9.9380  (Å; length 10.702)
element  fractional position   moment (μB)
V        0.9748 0.4434 0.7465  +0.78
V        0.1716 0.0602 0.7205  +0.80
V        0.9996 0.8295 0.1667  +0.78
V        0.7905 0.1941 0.1631  +0.80
V        0.7030 0.7078 0.4421  +0.79

Collinear spin orders in r²SCAN+U, polymorph S42: the lowest 14 of 35, each against parallel spins in its own supercell (rows of the matrix on the primitive cell)
supercell    spins       above parallel (meV a primitive cell)  gap (eV)
100/010/002  uuuuuddddd  0.175                                  3.36
100/020/001  uududddudu  0.182                                  3.38
101/011/002  uduudduddu  0.203                                  3.41
200/010/001  udduuduudd  0.351                                  3.39
100/011/002  uududddudu  0.391                                  3.37
110/020/001  uduudduddu  0.403                                  3.41
100/010/001  udddd       0.579                                  3.39
101/010/002  uuuddddduu  0.642                                  3.42
100/010/001  uuddu       1.136                                  3.36
100/010/001  uuudu       1.449                                  3.36
101/011/002  ududdduduu  1.491                                  3.40
100/010/001  uuddd       1.555                                  3.36
101/010/002  ududdduduu  1.601                                  3.39
101/011/002  uuuuuddddd  1.688                                  3.43

The order that is called the lowest from here on, polymorph S42
uuuuu in 100/010/001

Our DFT code, HSE06, polymorph S42, the lowest order, run in supercell 100/010/002
Crystal: 68 atoms, lattice volume = 970.245 Å³
Magnetization: 10.0000 μB (282.0000 up, 272.0000 down)
Absolute magnetization: 11.4489 μB (∫|ρ↑−ρ↓|, with the PAW one-centre terms)
E sigma→0 (E₀):  -92493.173914 eV

Our DFT code, HSE06, polymorph S42, a rival (uuuuuddddd in 100/010/002), run in supercell 100/010/002
Crystal: 68 atoms, lattice volume = 970.245 Å³
Magnetization: 0.0000 μB (277.0000 up, 277.0000 down)
Absolute magnetization: 11.4474 μB (∫|ρ↑−ρ↓|, with the PAW one-centre terms)
E sigma→0 (E₀):  -92493.173765 eV

That rival above the lowest order, polymorph S42. It is the closest among the orders that fit one supercell with the lowest, kept their moments before the hybrid and differ from it in the fitted pairs' alignments. The hybrid's difference is rounded to a hundredth of a meV
functional  meV a primitive cell
r²SCAN+U    0.175
HSE06       0.070

Classical Monte Carlo on the fitted couplings, without anisotropy, polymorph S42. Those that aren't determined keep the damped fit's own values. The order parameter m is the root of the spins' share in their strongest wavevector, and the other columns are the largest cell's. χ is from the net moment's mean square with nothing subtracted, so in a cell with a net moment it grows with the cell
T (K)  m, 480 spins  m, 960 spins  m, 3840 spins  C (k_B a spin)  χ (μB/T a spin)  net moment / saturation  wavevector
0.286  0.892         0.890         0.882          1.21            1.46e+03         0.882                    0 0 0
0.38   0.851         0.849         0.838          0.92            991              0.838                    0 0 0
0.504  0.794         0.788         0.777          1.34            642              0.777                    0 0 0
0.668  0.702         0.694         0.680          1.47            370              0.679                    0 0 0
0.887  0.524         0.499         0.460          1.54            128              0.459                    0 0 0
1.18   0.280         0.220         0.129          1.05            2.86             0.074                    0 0 0.125
1.56   0.231         0.174         0.097          0.82            0.715            0.042                    0.083 0 0.125
2      0.212         0.160         0.087          0.89            0.388            0.035                    0 0 0.125

Peaks in that Monte Carlo, polymorph S42
spins  peak of m's variance (K)  maximum of smoothed C (K)  its height (k_B a spin)
480    0.95                      0.952                      1.43
960    0.96                      0.952                      1.40
3840   0.95                      0.952                      1.64
peak of m's variance for 8 sets of couplings drawn from the fit's errors, each cooled through half as many temperatures, 480 spins (K): 1.36, 1.05, 0.74, 0.82, 1.01, 1.1, 0.7, 1.04
their standard deviation (K): 0.22
m at the lowest temperature (0.08 K), from the smallest cell to the largest: 0.971, 0.971, 0.969
the largest cell's strongest wavevector at the 35 temperatures below the peak: 0 0 0 at 35
its highest m there: 0.969

The lowest order after its own relaxation in r²SCAN+U+D4, polymorph S42
state         atoms  volume (Å³ an atom)  space group  E (eV)        gap (eV)  moments (μB)
lowest order  34     14.268               P1           -46328.84783  3.363     V +0.78,+0.80,+0.78,+0.80,+0.79



Our DFT code, the lowest of the runs with spin–orbit coupling, polymorph S42. Fully relativistic potentials give this energy a zero of its own.
r²SCAN+U gives a shell that isn't half full too little orbital moment, in an f shell by several times, so its orbital and total moments here are unreliable
Magnetization: |M| = 4.9980 μB,  M = (-2.8584, +4.0994, +0.0745) μB
E sigma→0 (E₀):  -46308.859237 eV
--- Hubbard shell moments (per corrected site; Tr N in electrons; μ in μ_B) ---
  shell 0 (V): Tr N=2.7775  μ_S=(-0.5812, +0.8336, +0.0152)  μ_L=(+0.0110, -0.0198, +0.0002)  μ=(-0.5702, +0.8138, +0.0154)
  shell 1 (V): Tr N=2.7561  μ_S=(-0.5790, +0.8303, +0.0150)  μ_L=(+0.0138, -0.0198, -0.0010)  μ=(-0.5652, +0.8105, +0.0140)
  shell 2 (V): Tr N=2.7688  μ_S=(-0.5809, +0.8330, +0.0152)  μ_L=(+0.0176, -0.0147, +0.0012)  μ=(-0.5633, +0.8183, +0.0164)
  shell 3 (V): Tr N=2.7654  μ_S=(-0.5769, +0.8274, +0.0150)  μ_L=(+0.0133, -0.0193, -0.0000)  μ=(-0.5636, +0.8082, +0.0150)
  shell 4 (V): Tr N=2.8009  μ_S=(-0.5997, +0.8601, +0.0156)  μ_L=(+0.0126, -0.0166, -0.0005)  μ=(-0.5871, +0.8435, +0.0151)

Our DFT code, high-frequency dielectric tensor by linear response in HSE06, polymorph S42, and the hybrid's share of exact exchange
  2.286   -0.016   -0.001
 -0.016    2.310    0.003
 -0.001    0.003    2.319
3 / trace = 3 / 6.916 = 0.434

On the structure relaxed in r2SCAN+EpsX+D4, polymorph S42 (34 atoms, P1, 13.849 Å³ an atom). The gaps are between the points of a coarse k-mesh, and so are upper limits
method and order              E (eV)        gap (eV)  net moment (μB)  moments (μB)
r2SCAN+EpsX+D4, lowest order  -46314.97896  7.551     5.0              V +0.75,+0.77,+0.75,+0.77,+0.76
HSE06+D4, lowest order        -46249.51508  3.315     5.0              V +0.73,+0.75,+0.73,+0.75,+0.74

The lowest order's own cell after that relaxation, and its moments over 0.3 μB, polymorph S42
a =   5.6527  -0.0313   0.0353  (Å; length 5.653)
b =  -2.1394   8.4511   0.0632  (Å; length 8.718)
c =  -0.9301  -3.8163   9.8297  (Å; length 10.585)
element  fractional position   moment (μB)
V        0.9754 0.4443 0.7467  +0.75
V        0.1695 0.0600 0.7203  +0.77
V        0.9996 0.8282 0.1667  +0.75
V        0.7924 0.1945 0.1636  +0.77
V        0.7031 0.7083 0.4420  +0.76

### Limits

An order is the lowest only among the collinear ones that were tried, and on the one state of the open shells that they started from. Any temperature is for classical spins with fitted couplings. For an open f shell that isn't half filled, those leave out the shell's large anisotropy, and the temperature is no prediction.

## Thermal expansion and heat capacity of polymorph S42

The phonons here are calculated in the learned interatomic potential that was used for the structure search.

A harmonic crystal doesn't expand. A real one does because its frequencies change with strain, so that straining it can lower the phonons' free energy at the cost of some elastic energy. Two routes are taken. The first expands to first order about the static structure, which gives every direction. The second finds the least of the free energy over several volumes, which also gives the bulk modulus against temperature, but it keeps the static shape of the cell at each volume. Neither includes the change of frequency that the phonons' own amplitudes bring.

### Polymorph S42

The structure (P1, 34 atoms) was taken from DFT and relaxed again in the learned potential, since phonons need a structure at rest in the forces that are used. Its volume went from 13.560 to 14.036 Å³ per atom, a change of 3.5%, and the furthest that an atom moved within the cell was 0.860 Å. The conventional cell is then a = 5.693, b = 8.755 and c = 10.609 Å, with α = 108.5°, β = 94.8° and γ = 104.7°.

The force constants come from moving each of the 34 atoms of the primitive cell by ±0.02 Å along three axes, in a supercell of 2720 atoms. On a mesh of 10×8×6 wave vectors, which avoids Γ, the frequencies reach 23.96 THz and average 9.05 THz. The lowest is 0.20 THz, so none is imaginary.

The mesh's modes are spread as follows, per atom of the crystal. Each mode is divided among the elements by their shares of its kinetic energy.

| Frequency (THz) | All | F | V | Sr |
| --- | --- | --- | --- | --- |
| 0.00 to 0.80 | 0.0214 | 0.0126 | 0.0039 | 0.0049 |
| 0.80 to 1.60 | 0.1223 | 0.0810 | 0.0181 | 0.0232 |
| 1.60 to 2.40 | 0.2051 | 0.1404 | 0.0292 | 0.0356 |
| 2.40 to 3.20 | 0.1884 | 0.1248 | 0.0239 | 0.0397 |
| 3.20 to 3.99 | 0.2077 | 0.1316 | 0.0192 | 0.0569 |
| 3.99 to 4.79 | 0.1852 | 0.1274 | 0.0127 | 0.0450 |
| 4.79 to 5.59 | 0.1700 | 0.1332 | 0.0103 | 0.0265 |
| 5.59 to 6.39 | 0.1852 | 0.1584 | 0.0128 | 0.0139 |
| 6.39 to 7.19 | 0.1426 | 0.1247 | 0.0112 | 0.0067 |
| 7.19 to 7.99 | 0.0995 | 0.0835 | 0.0134 | 0.0026 |
| 7.99 to 8.79 | 0.2114 | 0.1794 | 0.0292 | 0.0029 |
| 8.79 to 9.59 | 0.2007 | 0.1743 | 0.0242 | 0.0022 |
| 9.59 to 10.38 | 0.1192 | 0.0972 | 0.0202 | 0.0018 |
| 10.38 to 11.18 | 0.1197 | 0.0949 | 0.0238 | 0.0010 |
| 11.18 to 11.98 | 0.0567 | 0.0423 | 0.0139 | 0.0005 |
| 11.98 to 12.78 | 0.0294 | 0.0230 | 0.0062 | 0.0002 |
| 13.58 to 14.38 | 0.0294 | 0.0275 | 0.0018 | 0.0001 |
| 14.38 to 15.18 | 0.0483 | 0.0459 | 0.0024 | 0.0000 |
| 15.18 to 15.98 | 0.0701 | 0.0632 | 0.0068 | 0.0001 |
| 15.98 to 16.78 | 0.0350 | 0.0287 | 0.0063 | 0.0000 |
| 16.78 to 17.57 | 0.0555 | 0.0414 | 0.0141 | 0.0001 |
| 17.57 to 18.37 | 0.0987 | 0.0676 | 0.0310 | 0.0001 |
| 18.37 to 19.17 | 0.0984 | 0.0679 | 0.0304 | 0.0001 |
| 19.17 to 19.97 | 0.0656 | 0.0491 | 0.0164 | 0.0001 |
| 19.97 to 20.77 | 0.0828 | 0.0670 | 0.0157 | 0.0001 |
| 20.77 to 21.57 | 0.0604 | 0.0480 | 0.0124 | 0.0001 |
| 21.57 to 22.37 | 0.0322 | 0.0229 | 0.0093 | 0.0000 |
| 22.37 to 23.17 | 0.0286 | 0.0190 | 0.0095 | 0.0000 |
| 23.17 to 23.96 | 0.0303 | 0.0173 | 0.0129 | 0.0000 |

#### Heat capacity and entropy

With x = hν/kT, a mode adds k·x²eˣ/(eˣ − 1)² to the heat capacity, k[x/(eˣ − 1) − ln(1 − e⁻ˣ)] to the entropy, and hν/2 + kT ln(1 − e⁻ˣ) to the free energy. These are averaged over the mesh, and given per atom. The mean square frequency is 120.36 THz², which corresponds to a Debye temperature of (h/k)·√(5⟨ν²⟩/3) = 680 K.

| T (K) | Free energy (meV) | Energy (meV) | Entropy (k) | Cv (k) | Cv (J/(g K)) |
| --- | --- | --- | --- | --- | --- |
| 0 | 56.15 | 56.15 | 0.0000 | 0.0000 | 0.0000 |
| 30 | 56.04 | 56.39 | 0.1373 | 0.2819 | 0.0788 |
| 40 | 55.88 | 56.70 | 0.2397 | 0.4380 | 0.1224 |
| 50 | 55.62 | 57.15 | 0.3542 | 0.5930 | 0.1657 |
| 75 | 54.53 | 58.82 | 0.6644 | 0.9540 | 0.2666 |
| 100 | 52.75 | 61.22 | 0.9824 | 1.2619 | 0.3527 |
| 125 | 50.30 | 64.22 | 1.2922 | 1.5162 | 0.4237 |
| 150 | 47.20 | 67.72 | 1.5878 | 1.7264 | 0.4825 |
| 200 | 39.16 | 75.90 | 2.1313 | 2.0488 | 0.5726 |
| 250 | 28.92 | 85.24 | 2.6144 | 2.2766 | 0.6362 |
| 300 | 16.71 | 95.42 | 3.0447 | 2.4389 | 0.6816 |
| 350 | 2.75 | 106.19 | 3.4299 | 2.5562 | 0.7144 |
| 400 | −12.79 | 117.40 | 3.7771 | 2.6423 | 0.7384 |
| 450 | −29.76 | 128.93 | 4.0923 | 2.7067 | 0.7564 |
| 500 | −48.02 | 140.70 | 4.3801 | 2.7558 | 0.7702 |
| 600 | −88.01 | 164.77 | 4.8891 | 2.8240 | 0.7892 |
| 700 | −132.08 | 189.31 | 5.3279 | 2.8677 | 0.8014 |
| 800 | −179.68 | 214.15 | 5.7129 | 2.8972 | 0.8097 |
| 900 | −230.42 | 239.21 | 6.0554 | 2.9179 | 0.8155 |
| 1000 | −283.95 | 264.43 | 6.3636 | 2.9330 | 0.8197 |

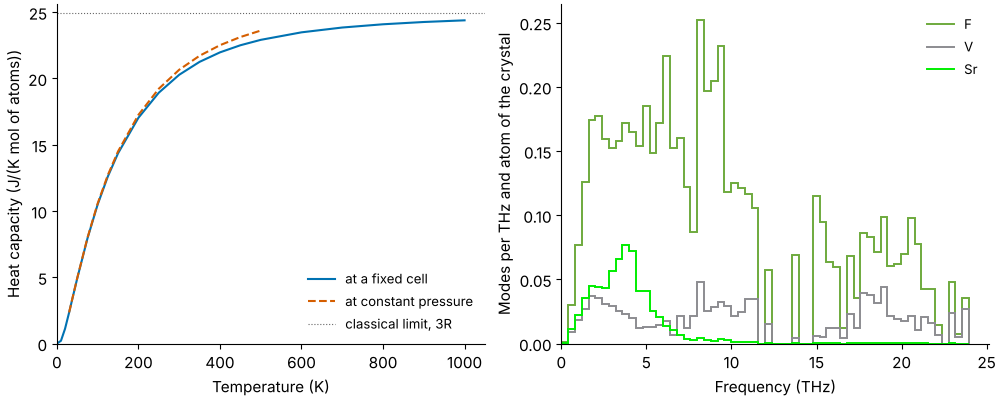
The lattice's heat capacity in S42 (left), and the density of the phonons from which it comes, divided among the elements by their shares of each mode's kinetic energy (right). The curve at constant pressure ends before the strain from warming passes 1.7% in the mean or 3% in one direction.

#### Stiffness

The cell was strained by ±0.6% in each of the six Voigt directions, with shears as engineering strains, and its atoms were relaxed each time. x, y and z are the Cartesian axes in which the conventional cell's unit vectors are a = (1.000, −0.007, 0.004), b = (−0.247, 0.969, 0.009), c = (−0.089, −0.359, 0.929). Stresses are in GPa, and positive in tension.

| Strain | xx | yy | zz | yz | xz | xy | Energy (meV/atom) | Largest shift (Å) |
| --- | --- | --- | --- | --- | --- | --- | --- | --- |
| +xx | 0.246 | 0.216 | 0.162 | 0.000 | 0.046 | −0.030 | 0.067 | 0.035 |
| −xx | −0.255 | −0.219 | −0.170 | 0.001 | −0.042 | 0.029 | 0.069 | 0.034 |
| +yy | 0.212 | 0.387 | 0.161 | −0.015 | −0.010 | −0.008 | 0.105 | 0.033 |
| −yy | −0.228 | −0.393 | −0.160 | 0.013 | 0.014 | 0.005 | 0.103 | 0.035 |
| +zz | 0.161 | 0.160 | 0.482 | 0.021 | 0.040 | −0.002 | 0.130 | 0.024 |
| −zz | −0.171 | −0.162 | −0.493 | −0.025 | −0.041 | −0.001 | 0.129 | 0.027 |
| +yz | −0.002 | −0.013 | 0.024 | 0.089 | 0.003 | −0.031 | 0.024 | 0.020 |
| −yz | −0.001 | 0.015 | −0.023 | −0.091 | −0.001 | 0.029 | 0.027 | 0.019 |
| +xz | 0.041 | −0.010 | 0.037 | 0.002 | 0.106 | −0.015 | 0.031 | 0.017 |
| −xz | −0.049 | 0.010 | −0.041 | −0.003 | −0.101 | 0.013 | 0.028 | 0.017 |
| +xy | −0.034 | −0.007 | −0.001 | −0.032 | −0.011 | 0.175 | 0.049 | 0.017 |
| −xy | 0.026 | 0.005 | 0.000 | 0.029 | 0.015 | −0.181 | 0.050 | 0.014 |

Each column of the stiffness is the difference between two such stresses over 0.012. So C₁₁ = (0.246 − (−0.255))/0.012 = 41.7 GPa. Making the matrix symmetric and giving it the relaxed structure's symmetry changes no entry by more than 0.3 GPa.

| C (GPa) | xx | yy | zz | yz | xz | xy |
| --- | --- | --- | --- | --- | --- | --- |
| xx | 41.7 | 36.4 | 27.6 | −0.1 | 7.4 | −4.9 |
| yy | 36.4 | 65.0 | 26.8 | −2.3 | −1.8 | −1.1 |
| zz | 27.6 | 26.8 | 81.2 | 3.9 | 6.6 | −0.1 |
| yz | −0.1 | −2.3 | 3.9 | 15.0 | 0.4 | −5.0 |
| xz | 7.4 | −1.8 | 6.6 | 0.4 | 17.3 | −2.2 |
| xy | −4.9 | −1.1 | −0.1 | −5.0 | −2.2 | 29.6 |

Its least eigenvalue is 8.9 GPa, so it resists every strain. Its inverse is the compliance S, and one over the sum of S's upper left nine entries is the static bulk modulus under even pressure, 35.4 GPa.

#### Grüneisen parameters

The force constants were calculated again in each of the twelve strained cells. A mode with eigenvector e and angular frequency ω then has γᵢ = −⟨e|∂D/∂εᵢ|e⟩/(2ω²) = −∂ln ω/∂εᵢ, where D is the dynamical matrix, and its volume parameter is the mean of γ along x, y and z. The optical modes at Γ are these. Modes within 0.005 THz share their mean. No separate long-range electric term is added to the phonons, so the splitting of longitudinal from transverse optical modes is missing at Γ and rough near it.

| Mode | THz | Mostly | γ xx | γ yy | γ zz | γ volume |
| --- | --- | --- | --- | --- | --- | --- |
| 4 | 1.01 | F 80% | −5.80 | −6.88 | −3.03 | −5.24 |
| 5 | 1.40 | F 68% | 0.12 | 1.55 | −0.08 | 0.53 |
| 6 | 1.61 | F 69% | 1.15 | 3.91 | 2.45 | 2.50 |
| 7 | 1.70 | F 87% | −0.14 | 3.20 | −1.39 | 0.56 |
| 8 | 1.83 | F 82% | 1.78 | 1.88 | −0.76 | 0.97 |
| 9 | 2.06 | F 61% | 2.66 | 1.70 | 2.46 | 2.27 |
| 10 | 2.20 | F 80% | 1.63 | 2.24 | 1.40 | 1.76 |
| 11 | 2.24 | F 80% | 0.59 | 0.54 | 0.06 | 0.39 |
| 12 | 2.38 | F 53% | 1.91 | 3.58 | 1.79 | 2.43 |
| 13 | 2.52 | F 78% | 1.32 | 0.73 | 2.12 | 1.39 |
| 14 | 2.66 | F 65% | −0.09 | 0.63 | 1.41 | 0.65 |
| 15 | 2.79 | F 67% | 0.94 | 1.69 | 0.62 | 1.09 |
| 16 | 2.84 | F 61% | 1.32 | 2.63 | 2.51 | 2.15 |
| 17 | 2.92 | F 66% | 1.22 | 2.05 | 2.23 | 1.84 |
| 18 | 3.16 | F 74% | 1.75 | 2.20 | 2.66 | 2.20 |
| 19 | 3.24 | Sr 50% | 1.42 | 1.13 | 0.92 | 1.16 |
| 20 | 3.31 | F 75% | 2.49 | 1.44 | 1.50 | 1.81 |
| 21 | 3.54 | F 58% | 1.43 | 2.30 | 1.97 | 1.90 |
| 22 | 3.66 | F 59% | 0.62 | 1.26 | 0.63 | 0.84 |
| 23 | 3.72 | F 66% | 0.80 | 1.47 | 1.49 | 1.25 |
| 24 | 3.86 | F 62% | 1.08 | 1.95 | 2.75 | 1.93 |
| 25 | 3.92 | F 55% | 0.58 | 3.08 | 0.90 | 1.52 |
| 26 | 4.07 | F 60% | 1.28 | 1.42 | 1.83 | 1.51 |
| 27 | 4.18 | F 70% | 1.16 | 1.76 | 1.90 | 1.60 |
| 28 | 4.19 | F 49% | 1.05 | 1.28 | 1.60 | 1.31 |
| 29 | 4.24 | F 67% | 0.64 | 1.13 | 1.12 | 0.96 |
| 30 | 4.49 | F 74% | 0.91 | 1.36 | 1.91 | 1.39 |
| 31 | 4.64 | F 83% | 0.70 | 0.96 | 1.11 | 0.92 |
| 32 | 4.75 | F 88% | 1.12 | 1.62 | 1.62 | 1.45 |
| 33 | 4.89 | F 83% | 0.33 | 1.74 | 0.90 | 0.99 |
| 34 | 4.99 | F 81% | 1.33 | 1.32 | 1.22 | 1.29 |
| 35 | 5.12 | F 74% | 1.51 | 0.54 | 1.71 | 1.25 |
| 36 | 5.22 | F 70% | 1.29 | 0.99 | 1.20 | 1.16 |
| 37 | 5.49 | F 85% | 0.50 | 0.47 | 1.77 | 0.91 |
| 38 | 5.54 | F 81% | 0.85 | 0.80 | 1.13 | 0.93 |
| 39 | 5.80 | F 92% | 0.87 | 0.24 | 0.36 | 0.49 |
| 40 | 5.85 | F 86% | 0.70 | 0.83 | 1.06 | 0.86 |
| 41 | 5.94 | F 77% | 0.82 | 0.66 | 1.28 | 0.92 |
| 42 | 6.09 | F 86% | 0.30 | 0.74 | 1.04 | 0.70 |
| 43 | 6.13 | F 89% | 0.54 | 0.62 | 1.15 | 0.77 |
| 44 | 6.31 | F 85% | 0.81 | 0.44 | 0.87 | 0.71 |
| 45 | 6.56 | F 87% | 0.73 | 1.08 | 0.96 | 0.93 |
| 46 | 6.66 | F 95% | 0.49 | 0.67 | 0.86 | 0.68 |
| 47 | 6.86 | F 79% | 0.72 | 0.87 | 1.76 | 1.12 |
| 48 | 7.18 | F 88% | 0.46 | 0.92 | 1.14 | 0.84 |
| 49 | 7.26 | F 92% | 0.57 | 0.69 | 0.79 | 0.68 |
| 50 | 7.32 | F 90% | 0.41 | 0.62 | 0.95 | 0.66 |
| 51 | 7.58 | F 86% | 0.35 | 0.47 | 0.40 | 0.41 |
| 52 | 7.91 | F 75% | 0.31 | 0.71 | 0.56 | 0.53 |
| 53 | 8.01 | F 76% | 0.17 | 0.11 | 0.08 | 0.12 |
| 54 | 8.21 | F 85% | 0.44 | 0.04 | 0.29 | 0.26 |
| 55 | 8.26 | F 87% | 0.24 | 0.70 | 0.30 | 0.41 |
| 56 | 8.32 | F 83% | 0.81 | 0.24 | 0.16 | 0.40 |
| 57 | 8.42 | F 82% | 0.35 | 0.45 | 0.15 | 0.31 |
| 58 | 8.47 | F 85% | 0.30 | 0.04 | 0.56 | 0.30 |
| 59 | 8.64 | F 89% | 0.27 | 0.34 | 0.06 | 0.22 |
| 60 | 8.88 | F 92% | 0.22 | 0.35 | 0.26 | 0.28 |
| 61 | 8.97 | F 90% | 0.26 | 0.47 | 0.25 | 0.32 |
| 62 | 9.08 | F 85% | 0.33 | 0.92 | 0.14 | 0.46 |
| 63 | 9.17 | F 83% | 0.39 | 0.51 | 0.51 | 0.47 |
| 64 | 9.28 | F 88% | 0.82 | 0.50 | 0.69 | 0.67 |
| 65 | 9.31 | F 91% | 0.29 | 0.27 | 0.59 | 0.38 |
| 66 | 9.51 | F 77% | 0.28 | 0.61 | 0.65 | 0.51 |
| 67 | 9.60 | F 75% | 0.75 | 0.75 | 0.09 | 0.53 |
| 68 | 9.94 | F 81% | 0.30 | 0.89 | 0.94 | 0.71 |
| 69 | 10.07 | F 91% | 0.08 | 0.83 | 0.27 | 0.39 |
| 70 | 10.26 | F 79% | 0.35 | 0.35 | 0.22 | 0.30 |
| 71 | 10.45 | F 83% | 0.09 | 0.34 | −0.01 | 0.14 |
| 72 | 10.54 | F 77% | 0.27 | 0.52 | 0.31 | 0.37 |
| 73 | 10.80 | F 73% | 0.56 | 0.58 | 1.04 | 0.73 |
| 74 | 10.90 | F 79% | 0.76 | 0.84 | 0.39 | 0.66 |
| 75 | 11.20 | F 75% | 0.76 | 0.85 | 0.43 | 0.68 |
| 76 | 11.22 | F 80% | 0.76 | 1.61 | 0.32 | 0.90 |
| 77 | 12.12 | F 75% | 0.79 | 1.38 | 1.28 | 1.15 |
| 78 | 13.86 | F 94% | 0.76 | 0.32 | 0.81 | 0.63 |
| 79 | 14.86 | F 96% | 0.38 | 0.52 | 0.73 | 0.54 |
| 80 | 15.07 | F 94% | 0.89 | 0.97 | 0.46 | 0.77 |
| 81 | 15.43 | F 97% | 0.65 | 0.55 | 0.62 | 0.61 |
| 82 | 15.83 | F 82% | 0.46 | 0.77 | 1.19 | 0.81 |
| 83 | 16.09 | F 85% | 0.40 | 0.39 | 0.33 | 0.37 |
| 84 | 16.82 | F 74% | 0.41 | 0.61 | 0.82 | 0.61 |
| 85 | 16.89 | F 71% | 0.37 | 0.47 | 0.74 | 0.52 |
| 86 | 17.55 | F 60% | 0.74 | 0.40 | 0.47 | 0.54 |
| 87 | 17.59 | F 71% | 0.45 | 0.74 | 0.59 | 0.60 |
| 88 | 17.84 | F 72% | 0.30 | 0.42 | 0.47 | 0.40 |
| 89 | 18.15 | F 69% | 0.31 | 0.42 | 0.46 | 0.40 |
| 90 | 18.56 | F 73% | 0.63 | 0.66 | 0.71 | 0.67 |
| 91 | 18.73 | F 66% | 0.47 | 0.55 | 0.63 | 0.55 |
| 92 | 18.94 | F 68% | 0.36 | 0.13 | 0.54 | 0.34 |
| 93 | 19.08 | F 72% | 0.14 | 0.46 | 0.48 | 0.36 |
| 94 | 19.62 | F 66% | 0.43 | 0.22 | 0.24 | 0.30 |
| 95 | 20.12 | F 88% | 0.26 | 0.31 | 0.48 | 0.35 |
| 96 | 20.46 | F 81% | 0.32 | 0.43 | 0.39 | 0.38 |
| 97 | 20.59 | F 82% | 0.15 | 0.27 | 0.29 | 0.24 |
| 98 | 20.83 | F 97% | 0.10 | 0.26 | 0.25 | 0.20 |
| 99 | 21.35 | F 78% | 0.08 | 0.37 | 0.17 | 0.21 |
| 100 | 22.19 | F 66% | 0.21 | 0.69 | 0.02 | 0.31 |
| 101 | 23.02 | F 64% | 0.16 | 0.35 | 0.16 | 0.22 |
| 102 | 23.27 | F 58% | −0.07 | 0.17 | −0.03 | 0.02 |

Over the whole mesh, with the branches numbered by frequency at each wave vector:

| Branch | Range (THz) | Mean γ | Its standard deviation | Heat capacity at 300 K (k) | Mostly |
| --- | --- | --- | --- | --- | --- |
| 1 | 0.20 to 1.07 | −2.49 | 2.45 | 0.999 | F 62% |
| 2 | 0.32 to 1.28 | −0.65 | 1.33 | 0.998 | F 63% |
| 3 | 0.55 to 1.43 | −0.36 | 0.98 | 0.997 | F 67% |
| 4 | 1.00 to 1.56 | 0.32 | 1.10 | 0.996 | F 66% |
| 5 | 1.37 to 1.68 | 0.62 | 0.72 | 0.995 | F 67% |
| 6 | 1.56 to 1.83 | 1.07 | 0.68 | 0.994 | F 66% |
| 7 | 1.64 to 1.90 | 1.14 | 0.59 | 0.993 | F 69% |
| 8 | 1.78 to 2.00 | 1.21 | 0.55 | 0.992 | F 70% |
| 9 | 1.90 to 2.13 | 1.22 | 0.52 | 0.991 | F 67% |
| 10 | 1.98 to 2.23 | 1.24 | 0.39 | 0.990 | F 68% |
| 11 | 2.14 to 2.33 | 1.16 | 0.40 | 0.989 | F 70% |
| 12 | 2.22 to 2.46 | 1.19 | 0.37 | 0.988 | F 71% |
| 13 | 2.35 to 2.57 | 1.31 | 0.37 | 0.987 | F 68% |
| 14 | 2.50 to 2.68 | 1.41 | 0.27 | 0.986 | F 69% |
| 15 | 2.61 to 2.85 | 1.42 | 0.26 | 0.984 | F 68% |
| 16 | 2.74 to 2.97 | 1.49 | 0.28 | 0.983 | F 64% |
| 17 | 2.85 to 3.12 | 1.60 | 0.24 | 0.981 | F 65% |
| 18 | 2.95 to 3.20 | 1.68 | 0.30 | 0.980 | F 64% |
| 19 | 3.10 to 3.36 | 1.61 | 0.30 | 0.978 | F 64% |
| 20 | 3.23 to 3.48 | 1.54 | 0.28 | 0.976 | F 63% |
| 21 | 3.38 to 3.57 | 1.54 | 0.23 | 0.975 | F 62% |
| 22 | 3.48 to 3.68 | 1.46 | 0.29 | 0.973 | F 64% |
| 23 | 3.57 to 3.79 | 1.53 | 0.25 | 0.972 | F 63% |
| 24 | 3.67 to 3.91 | 1.49 | 0.22 | 0.970 | F 63% |
| 25 | 3.78 to 4.04 | 1.50 | 0.26 | 0.968 | F 63% |
| 26 | 3.91 to 4.13 | 1.40 | 0.27 | 0.966 | F 65% |
| 27 | 4.00 to 4.22 | 1.43 | 0.28 | 0.965 | F 64% |
| 28 | 4.09 to 4.31 | 1.53 | 0.26 | 0.963 | F 63% |
| 29 | 4.26 to 4.47 | 1.35 | 0.25 | 0.960 | F 66% |
| 30 | 4.39 to 4.59 | 1.29 | 0.16 | 0.958 | F 67% |
| 31 | 4.55 to 4.78 | 1.13 | 0.15 | 0.955 | F 80% |
| 32 | 4.63 to 4.87 | 1.38 | 0.18 | 0.953 | F 79% |
| 33 | 4.80 to 4.97 | 1.09 | 0.17 | 0.951 | F 77% |
| 34 | 4.93 to 5.11 | 1.03 | 0.19 | 0.948 | F 80% |
| 35 | 5.05 to 5.25 | 1.24 | 0.16 | 0.945 | F 74% |
| 36 | 5.18 to 5.39 | 1.33 | 0.12 | 0.942 | F 75% |
| 37 | 5.37 to 5.57 | 0.84 | 0.09 | 0.939 | F 83% |
| 38 | 5.50 to 5.70 | 0.84 | 0.11 | 0.936 | F 84% |
| 39 | 5.53 to 5.88 | 0.88 | 0.17 | 0.933 | F 84% |
| 40 | 5.73 to 5.97 | 0.82 | 0.13 | 0.930 | F 82% |
| 41 | 5.94 to 6.13 | 0.85 | 0.08 | 0.926 | F 85% |
| 42 | 6.03 to 6.20 | 0.76 | 0.13 | 0.924 | F 87% |
| 43 | 6.13 to 6.32 | 0.67 | 0.11 | 0.921 | F 89% |
| 44 | 6.27 to 6.44 | 0.67 | 0.11 | 0.918 | F 90% |
| 45 | 6.44 to 6.60 | 1.00 | 0.10 | 0.914 | F 90% |
| 46 | 6.56 to 6.78 | 0.93 | 0.08 | 0.910 | F 89% |
| 47 | 6.84 to 7.00 | 0.65 | 0.20 | 0.904 | F 83% |
| 48 | 7.00 to 7.18 | 0.91 | 0.18 | 0.899 | F 85% |
| 49 | 7.12 to 7.25 | 0.71 | 0.17 | 0.897 | F 89% |
| 50 | 7.21 to 7.37 | 0.68 | 0.10 | 0.894 | F 90% |
| 51 | 7.48 to 7.71 | 0.43 | 0.02 | 0.885 | F 86% |
| 52 | 7.84 to 8.01 | 0.47 | 0.08 | 0.876 | F 73% |
| 53 | 7.99 to 8.18 | 0.23 | 0.08 | 0.872 | F 80% |
| 54 | 8.06 to 8.25 | 0.32 | 0.08 | 0.869 | F 83% |
| 55 | 8.12 to 8.32 | 0.35 | 0.06 | 0.868 | F 83% |
| 56 | 8.27 to 8.42 | 0.32 | 0.07 | 0.864 | F 85% |
| 57 | 8.37 to 8.48 | 0.30 | 0.10 | 0.861 | F 86% |
| 58 | 8.44 to 8.63 | 0.35 | 0.11 | 0.859 | F 86% |
| 59 | 8.59 to 8.75 | 0.35 | 0.07 | 0.854 | F 90% |
| 60 | 8.76 to 8.89 | 0.28 | 0.06 | 0.850 | F 89% |
| 61 | 8.83 to 9.04 | 0.34 | 0.08 | 0.846 | F 86% |
| 62 | 9.05 to 9.13 | 0.49 | 0.11 | 0.841 | F 86% |
| 63 | 9.12 to 9.26 | 0.53 | 0.09 | 0.838 | F 89% |
| 64 | 9.22 to 9.35 | 0.55 | 0.09 | 0.835 | F 89% |
| 65 | 9.32 to 9.45 | 0.48 | 0.05 | 0.832 | F 86% |
| 66 | 9.42 to 9.60 | 0.50 | 0.05 | 0.827 | F 82% |
| 67 | 9.58 to 9.83 | 0.52 | 0.04 | 0.821 | F 79% |
| 68 | 9.82 to 9.99 | 0.55 | 0.06 | 0.814 | F 78% |
| 69 | 10.02 to 10.18 | 0.43 | 0.03 | 0.809 | F 89% |
| 70 | 10.22 to 10.31 | 0.32 | 0.02 | 0.803 | F 80% |
| 71 | 10.43 to 10.53 | 0.16 | 0.06 | 0.795 | F 85% |
| 72 | 10.53 to 10.68 | 0.43 | 0.07 | 0.791 | F 79% |
| 73 | 10.80 to 10.94 | 0.71 | 0.02 | 0.783 | F 74% |
| 74 | 10.90 to 11.09 | 0.74 | 0.06 | 0.778 | F 79% |
| 75 | 11.16 to 11.35 | 0.78 | 0.04 | 0.769 | F 75% |
| 76 | 11.22 to 11.53 | 0.76 | 0.06 | 0.765 | F 74% |
| 77 | 12.10 to 12.21 | 1.14 | 0.02 | 0.736 | F 78% |
| 78 | 13.83 to 13.91 | 0.66 | 0.01 | 0.674 | F 94% |
| 79 | 14.84 to 14.97 | 0.60 | 0.04 | 0.636 | F 96% |
| 80 | 15.06 to 15.32 | 0.69 | 0.05 | 0.626 | F 94% |
| 81 | 15.36 to 15.56 | 0.56 | 0.04 | 0.615 | F 95% |
| 82 | 15.71 to 16.02 | 0.75 | 0.06 | 0.602 | F 84% |
| 83 | 15.94 to 16.32 | 0.48 | 0.05 | 0.593 | F 83% |
| 84 | 16.70 to 17.18 | 0.54 | 0.03 | 0.563 | F 75% |
| 85 | 16.85 to 17.57 | 0.51 | 0.02 | 0.552 | F 75% |
| 86 | 17.44 to 17.91 | 0.51 | 0.06 | 0.533 | F 67% |
| 87 | 17.59 to 18.11 | 0.51 | 0.07 | 0.527 | F 70% |
| 88 | 17.84 to 18.39 | 0.45 | 0.05 | 0.518 | F 68% |
| 89 | 18.16 to 18.66 | 0.51 | 0.05 | 0.509 | F 69% |
| 90 | 18.49 to 18.85 | 0.51 | 0.05 | 0.498 | F 69% |
| 91 | 18.70 to 19.05 | 0.47 | 0.07 | 0.491 | F 69% |
| 92 | 18.93 to 19.29 | 0.43 | 0.05 | 0.484 | F 69% |
| 93 | 19.12 to 19.70 | 0.42 | 0.03 | 0.472 | F 74% |
| 94 | 19.56 to 20.03 | 0.39 | 0.03 | 0.461 | F 76% |
| 95 | 19.87 to 20.34 | 0.33 | 0.04 | 0.449 | F 79% |
| 96 | 20.23 to 20.52 | 0.30 | 0.03 | 0.440 | F 82% |
| 97 | 20.49 to 20.85 | 0.30 | 0.06 | 0.432 | F 83% |
| 98 | 20.83 to 21.27 | 0.22 | 0.04 | 0.424 | F 89% |
| 99 | 21.10 to 21.73 | 0.27 | 0.04 | 0.409 | F 67% |
| 100 | 21.85 to 22.19 | 0.25 | 0.02 | 0.391 | F 71% |
| 101 | 22.88 to 23.21 | 0.28 | 0.04 | 0.359 | F 67% |
| 102 | 23.31 to 23.96 | 0.00 | 0.05 | 0.338 | F 57% |

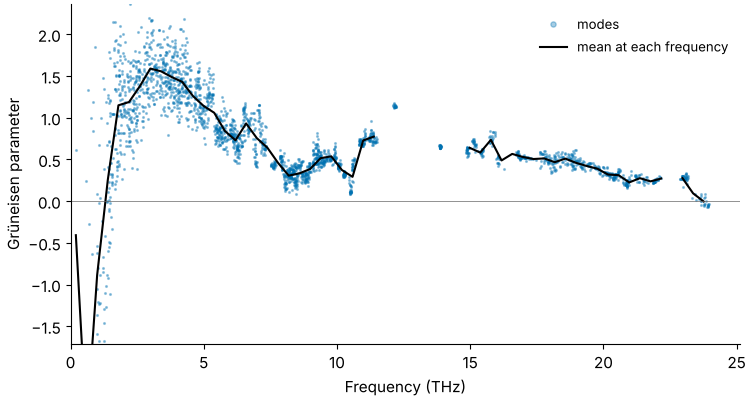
The volume Grüneisen parameters of 2,500 modes of S42 picked at random from the mesh, of which 26 lie outside the plot. A positive one softens as the crystal swells. Modes with a negative one hold 3.5% of the heat capacity at 300 K.

#### Expansion to first order

Warming at a fixed cell builds up a thermal pressure, positive in compression, whose slope with temperature is Σ c·γᵢ/V over the modes, where c is a mode's heat capacity. Letting the cell yield turns that into α = S·Σ c·γ/V. At 300 K, Cv = 2.4389 k per atom and V = 14.036 Å³ per atom, so Cv/V = 2.3990 MPa/K.

| Direction | γ, weighted by heat capacity | Thermal pressure's slope (MPa/K) | α (10⁻⁶/K) |
| --- | --- | --- | --- |
| xx | 0.600 | 1.438 | −2.90 |
| yy | 0.914 | 2.192 | 34.50 |
| zz | 0.834 | 2.001 | 9.68 |
| yz | 0.249 | 0.598 | 52.31 |
| xz | 0.156 | 0.373 | 25.68 |
| xy | 0.240 | 0.575 | 31.06 |

The first three add up to a volume coefficient of 41.3×10⁻⁶/K, and the shears are engineering strains. The tensor's principal values are −10.9, −5.4, 57.6×10⁻⁶/K. Zero-point motion alone swells the static cell by 0.88% in volume. The heat capacity at constant pressure adds T·V·α·C·α, which is 0.0456 k per atom at 300 K.

| T (K) | γ = αBV/Cv | α along a (10⁻⁶/K) | along b | along c | α volume | Volume over the static one (%) | Cp (J/(K mol of atoms)) |
| --- | --- | --- | --- | --- | --- | --- | --- |
| 30 | 0.021 | −10.83 | 7.75 | −14.76 | 0.16 | 0.875 | 2.352 |
| 40 | 0.338 | −11.47 | 10.52 | −15.39 | 4.11 | 0.877 | 3.657 |
| 50 | 0.500 | −11.21 | 12.62 | −15.04 | 8.22 | 0.883 | 4.953 |
| 75 | 0.642 | −9.42 | 16.05 | −13.13 | 17.01 | 0.916 | 7.979 |
| 100 | 0.666 | −7.73 | 18.27 | −11.35 | 23.32 | 0.966 | 10.568 |
| 125 | 0.663 | −6.48 | 19.92 | −9.99 | 27.89 | 1.031 | 12.715 |
| 150 | 0.654 | −5.55 | 21.21 | −8.95 | 31.33 | 1.105 | 14.498 |
| 200 | 0.635 | −4.29 | 23.08 | −7.47 | 36.12 | 1.275 | 17.254 |
| 250 | 0.621 | −3.50 | 24.33 | −6.49 | 39.20 | 1.463 | 19.227 |
| 300 | 0.610 | −2.99 | 25.18 | −5.82 | 41.28 | 1.665 | 20.658 |
| 350 | 0.602 | −2.65 | 25.79 | −5.35 | 42.72 | 1.875 | 21.713 |
| 400 | 0.597 | −2.42 | 26.23 | −5.01 | 43.75 | 2.091 | 22.510 |
| 450 | 0.592 | −2.25 | 26.56 | −4.76 | 44.51 | 2.312 | 23.125 |
| 500 | 0.589 | −2.12 | 26.80 | −4.57 | 45.07 | 2.536 | 23.613 |

Under 30 K the mesh is too coarse for the few modes that count. By 600 K the strain from warming has passed 1.7% in the mean or 3% in one direction, and a theory of first order gives no value.

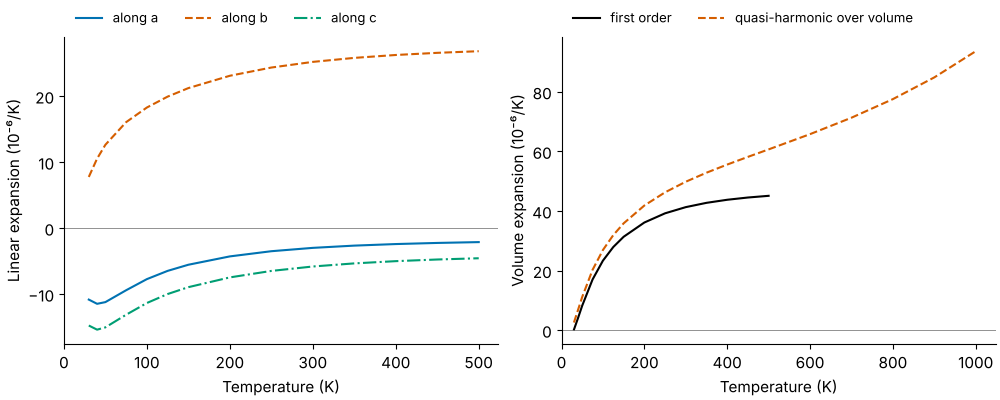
The coefficients of thermal expansion of S42, along the conventional cell's axes to first order (left) and of its volume (right). The first-order curves end before the strain from warming passes 1.7% in the mean or 3% in one direction. The quasi-harmonic curve ends where its least free energy leaves the volumes in the fit, or at 1,000 K.

#### The quasi-harmonic approximation over volume

At each of these volumes the cell's shape and the atoms were relaxed in the static potential, and the phonons were calculated again. Energies are in meV per atom, the static one being measured from the static minimum.

| Change (%) | Volume (Å³/atom) | Static energy | Static pressure (GPa) | Lowest mode (THz) | Mean (THz) | Phonons' free energy at 0 K | 300 K | 600 K | 900 K | In the fit |
| --- | --- | --- | --- | --- | --- | --- | --- | --- | --- | --- |
| −3.5 | 13.545 | 1.99 | 1.282 | 0.35i | 9.204 | 57.10 | 18.40 | −84.97 | −225.93 | no |
| −2.0 | 13.756 | 0.65 | 0.750 | 0.18 | 9.144 | 56.73 | 17.86 | −85.93 | −227.36 | yes |
| −1.0 | 13.896 | 0.16 | 0.368 | 0.19 | 9.097 | 56.43 | 17.26 | −87.03 | −228.98 | yes |
| 0.0 | 14.036 | 0.00 | 0.000 | 0.20 | 9.051 | 56.15 | 16.71 | −88.02 | −230.42 | yes |
| 1.0 | 14.177 | 0.15 | −0.352 | 0.22 | 9.010 | 55.89 | 16.33 | −88.68 | −231.38 | yes |
| 2.0 | 14.317 | 0.61 | −0.694 | 0.20 | 8.964 | 55.61 | 15.70 | −89.83 | −233.07 | yes |
| 3.5 | 14.528 | 1.85 | −1.180 | 0.20 | 8.897 | 55.19 | 14.82 | −91.42 | −235.42 | yes |
| 5.0 | 14.738 | 3.69 | −1.620 | 0.21 | 8.833 | 54.79 | 13.90 | −93.10 | −237.89 | yes |
| 7.0 | 15.019 | 6.99 | −2.131 | 0.19 | 8.756 | 54.32 | 12.75 | −95.22 | −241.02 | yes |
| 9.5 | 15.370 | 11.34 | −2.508 | 0.21 | 8.743 | 54.24 | 12.53 | −95.63 | −241.62 | no |

Modes that are imaginary or under 0.1 THz are left out of the sums, and take their entropy with them. So the fit uses the longest run of volumes round the static one in which a real lowest mode keeps a third of its frequency, the share that is left out changes by under 0.05%, the cell relaxed, and the results lie on smooth curves.

The static energy is fitted by a third-order Birch–Murnaghan curve, which gives the calculated pressures within 0.03 GPa, and the phonons' free energy by a parabola, which misses it at 300 K by at most 0.095 meV per atom. Their sum F is least at the equilibrium volume. There B = V·∂²F/∂V², α = (∂s/∂V)/B with s the entropy, and Cp = Cv + T·V·B·α².

| T (K) | Volume (Å³/atom) | B (GPa) | α volume (10⁻⁶/K) | The same to first order | Cp (J/(K mol of atoms)) |
| --- | --- | --- | --- | --- | --- |
| 0 | 14.1596 | 35.8 | 0.0 | 0.0 | 0.000 |
| 50 | 14.1615 | 35.5 | 11.1 | 8.2 | 4.982 |
| 75 | 14.1672 | 35.3 | 20.2 | 17.0 | 8.001 |
| 100 | 14.1757 | 35.0 | 26.9 | 23.3 | 10.576 |
| 125 | 14.1862 | 34.7 | 31.9 | 27.9 | 12.706 |
| 150 | 14.1982 | 34.4 | 35.8 | 31.3 | 14.473 |
| 200 | 14.2260 | 33.8 | 41.8 | 36.1 | 17.197 |
| 250 | 14.2572 | 33.2 | 46.3 | 39.2 | 19.140 |
| 300 | 14.2916 | 32.6 | 49.8 | 41.3 | 20.543 |
| 350 | 14.3283 | 31.9 | 52.8 | 42.7 | 21.575 |
| 400 | 14.3671 | 31.3 | 55.6 | 43.8 | 22.353 |
| 450 | 14.4082 | 30.6 | 58.1 | 44.5 | 22.955 |
| 500 | 14.4508 | 29.9 | 60.7 | 45.1 | 23.436 |
| 600 | 14.5427 | 28.5 | 65.8 | none | 24.167 |
| 700 | 14.6425 | 27.0 | 71.3 | none | 24.727 |
| 800 | 14.7518 | 25.5 | 77.5 | none | 25.210 |
| 900 | 14.8718 | 23.9 | 84.8 | none | 25.678 |
| 1000 | 15.0048 | 22.2 | 93.6 | none | 26.175 |

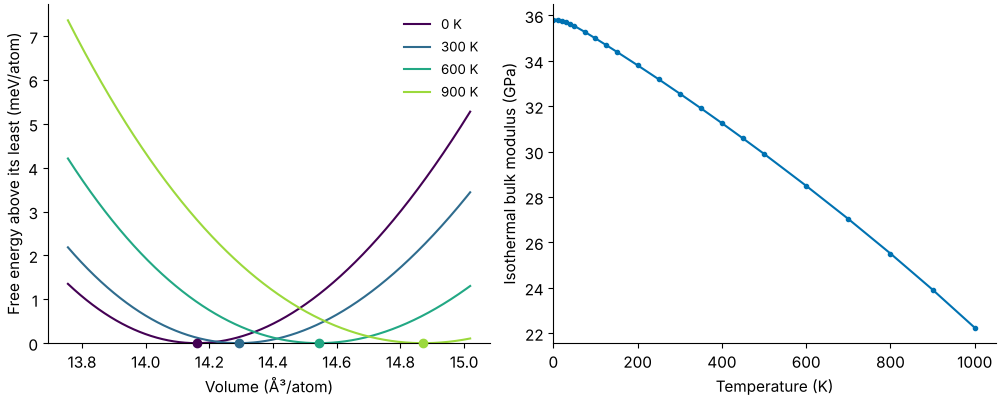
The fitted quasi-harmonic free energy of S42 against volume, each curve measured from its own lowest value, with a dot on each minimum that lies inside the range (left). The bulk modulus is the curvature at the minimum (right).

#### Error bars

The first-order calculation was repeated with a supercell of 1122 atoms, a mesh of 8×6×4 and strains of ±1.0%. Its lowest mode is 0.21 THz. At 300 K the two runs give the following.

| Run | α along a (10⁻⁶/K) | along b | along c | α volume | γ = αBV/Cv | Static B (GPa) | Cp (J/(K mol of atoms)) | Entropy (J/(K mol of atoms)) |
| --- | --- | --- | --- | --- | --- | --- | --- | --- |
| Main | −2.99 | 25.18 | −5.82 | 41.28 | 0.61 | 35.44 | 20.66 | 25.31 |
| Repeated | 4.70 | 24.99 | −4.77 | 42.94 | 0.64 | 35.81 | 20.60 | 25.32 |

The fit over volume was repeated without an outer volume.

| Fit | B (GPa) | α volume (10⁻⁶/K) |
| --- | --- | --- |
| All volumes | 32.56 | 49.80 |
| Without the smallest | 32.28 | 49.02 |
| Without the largest | 32.09 | 51.01 |

| Value | Source | Arithmetic | Change |
| --- | --- | --- | --- |
| Volume expansion, first order (10⁻⁶/K) | supercell, mesh and strain | 42.94 − 41.28 | 1.66 |
| Volume expansion, first order (10⁻⁶/K) | the two theories | 49.80 − 41.28 | 8.52 |
| Volume expansion, quasi-harmonic over volume (10⁻⁶/K) | the two theories | 41.28 − 49.80 | −8.52 |
| Volume expansion, quasi-harmonic over volume (10⁻⁶/K) | the fit's range | 51.01 − 49.80 | 1.21 |
| Grüneisen parameter, αBV/Cv | supercell, mesh and strain | 0.64 − 0.61 | 0.03 |
| Grüneisen parameter, αBV/Cv | the two theories | 8.52 × 0.0148, which is BV/Cv in 10⁶ K | 0.13 |
| Cp (J/(K mol of atoms)) | supercell, mesh and strain | 20.60 − 20.66 | −0.06 |
| Cp (J/(K mol of atoms)) | the expansion's bar | 2 × 8.68/74.02 × 0.38, which is Cp − Cv; 74.02 is the sum of the principal expansions without their signs | 0.09 |
| Vibrational entropy (J/(K mol of atoms)) | supercell, mesh and strain | 25.32 − 25.31 | 0.01 |
| Static bulk modulus (GPa) | supercell, mesh and strain | 35.81 − 35.44 | 0.37 |
| Bulk modulus, quasi-harmonic over volume (GPa) | the fit's range | 32.09 − 32.56 | −0.47 |

A value's bar is the root of the sum of the squares of its changes, and at least one in the last place that is printed.

### The polymorph's values

| At 300 K | Value | Error bar | The bar covers |
| --- | --- | --- | --- |
| Volume expansion, first order (10⁻⁶/K) | 41.3 | ±8.7 | supercell, mesh and strain; the two theories |
| Volume expansion, quasi-harmonic over volume (10⁻⁶/K) | 49.8 | ±8.6 | the two theories; the fit's range |
| Grüneisen parameter, αBV/Cv | 0.61 | ±0.13 | supercell, mesh and strain; the two theories |
| Cp (J/(K mol of atoms)) | 20.66 | ±0.11 | supercell, mesh and strain; the expansion's bar |
| Vibrational entropy (J/(K mol of atoms)) | 25.31 | ±0.01 | supercell, mesh and strain |
| Static bulk modulus (GPa) | 35.4 | ±0.4 | supercell, mesh and strain |
| Bulk modulus, quasi-harmonic over volume (GPa) | 32.6 | ±0.5 | the fit's range |
| Cp (J/(g K)) | 0.694 | ±0.004 | supercell, mesh and strain; the expansion's bar |
| Debye temperature of the hot limit, from the mean square frequency (K) | 680 | not calculated | nothing |

The linear expansion of S42 at 300 K, to first order and in 10⁻⁶/K, is:

| Run | Along a | Along b | Along c | Least principal value | Middle | Greatest |
| --- | --- | --- | --- | --- | --- | --- |
| Main | −3.0 | 25.2 | −5.8 | −10.9 | −5.4 | 57.6 |
| Repeated with other settings | 4.7 | 25.0 | −4.8 | −5.8 | 0.1 | 48.6 |

As a test, six supercells were drawn from the harmonic phonons' own distribution of displacements, with zero-point motion. This is the rms force that the harmonic constants miss in them, as a share of the whole, at the first of 100, 300 and 600 K where it passes 40%. The test's supercell is smaller than the phonons', and has harmonic constants of its own. A large share need not shift an element's mean frequency much.

| T (K) | All atoms of S42 | F | V | Sr |
| --- | --- | --- | --- | --- |
| 300 | 37% | 40% | 31% | 39% |
| 600 | 50% | 55% | 40% | 50% |

No bar covers anharmonicity beyond the quasi-harmonic level or the functional's error. For these phonons DFT's structure of S42 was relaxed afresh in the learned potential, which changed it by 3.5% in volume and up to 0.86 Å in an atom's place. The phonons are those of the result, which can differ from the search's structure too. The potential has no spins, so magnetic order, its heat capacity and its coupling to the lattice are left out. In S42 50% of the rms force at 600 K isn't harmonic, so its values at that temperature and above are rough. For F in S42 40% of the rms force isn't harmonic at 300 K, so that element's motion is rough from there. No separate long-range electric term is added to the phonons, so the splitting of longitudinal from transverse optical modes is missing at Γ and rough near it. Values above room temperature assume that the phase survives.

Relaxed in the learned potential, S42 has the same structure as S33 and S4, with no atom over 0.01 Å from its counterpart. So these values are that one structure's, and can't tell those polymorphs apart.

## Thermal conductivity of the lattice of polymorph S42

The phonons here are calculated in the learned interatomic potential that was used for the structure search.

Phonons carry heat in two ways. Each mode travels as a particle until it is scattered, which gives κ = Σ c·v·v·τ/V from its heat capacity c, group velocity v and lifetime τ. Where branches lie closer together than their widths, heat also passes between them like a wave. That second part, the coherence, comes from the terms of the Green–Kubo formula that join two different branches at one wave vector, each weighted by a Lorentzian of their difference in frequency with the sum of their widths. It is negligible in simple crystals, but its share grows with temperature, and it can dominate in large or soft cells. Both need the modes' widths, and so the cubic part of the energy.

### Polymorph S42

The structure (34 atoms in the primitive cell) is at rest in the potential, and its harmonic constants come from a supercell of 2720 atoms.

#### How anharmonic it is

Six supercells were drawn at each temperature from the harmonic phonons' own distribution of displacements, with zero-point motion and without modes under 0.3 THz. The measure is the rms of the force that the harmonic constants miss, over the rms of the whole force. The test's supercell is smaller than the phonons', and has harmonic constants of its own. Perturbation theory is taken here to be rough where that passes 0.4.

| T (K) | All atoms | F | V | Sr |
| --- | --- | --- | --- | --- |
| 100 | 0.212 | 0.223 | 0.197 | 0.238 |
| 300 | 0.370 | 0.403 | 0.313 | 0.389 |
| 600 | 0.503 | 0.555 | 0.403 | 0.502 |

#### Third-order force constants

Each atom of the primitive cell was moved by ±0.03 Å along each axis, together with each atom within 5.18 Å of it, in a supercell of 170 atoms. That took 50,544 supercells. From the force F on a third atom, Φ = −[F(+,+) − F(+,−) − F(−,+) + F(−,−)]/(4h²), where h is the step. The constants were kept for the 27,958 ordered sets of three atoms, the first in the primitive cell, that all lie within that range of one another. They should not depend on the order of the three, and averaging over the orders changed them by 0.50%. They should also sum to zero over any one atom, since moving the whole crystal costs nothing. The cut-off breaks that rule slightly, and restoring it changed them by 1.28%.

#### Widths

A mode decays into two others, or merges with one, at a rate given by the golden rule, and its width is that rate over 2π. The sum runs over a mesh of 160 wave vectors, of which 82 are distinct, with tetrahedra for the conservation of energy. Natural isotopes add a width that doesn't depend on temperature. Widths here are full widths in THz, and a lifetime is τ = 1/(2π × width). These are the optical modes at Γ. The rule fails for a mode that is wider than its frequency, and overstates the isotopes' width in a flat branch. No separate long-range electric term is added to the phonons, so the splitting of longitudinal from transverse optical modes is missing at Γ and rough near it.

| Mode | THz | Width at 100 K | 300 K | 600 K | From isotopes | Lifetime at 300 K (ps) |
| --- | --- | --- | --- | --- | --- | --- |
| 4 | 1.01 | 0.2347 | 0.7364 | overdamped | 0.0000 | 0.216 |
| 5 | 1.40 | 0.0646 | 0.2136 | 0.4325 | 0.0000 | 0.745 |
| 6 | 1.61 | 0.1129 | 0.3642 | 0.7363 | 0.0000 | 0.437 |
| 7 | 1.70 | 0.0718 | 0.2395 | 0.4861 | 0.0000 | 0.665 |
| 8 | 1.83 | 0.0674 | 0.2214 | 0.4481 | 0.0000 | 0.719 |
| 9 | 2.06 | 0.0780 | 0.2597 | 0.5265 | 0.0000 | 0.613 |
| 10 | 2.20 | 0.0915 | 0.3021 | 0.6131 | 0.0000 | 0.527 |
| 11 | 2.24 | 0.1179 | 0.3700 | 0.7450 | 0.0000 | 0.430 |
| 12 | 2.38 | 0.0763 | 0.2541 | 0.5154 | 0.0001 | 0.626 |
| 13 | 2.52 | 0.0818 | 0.2659 | 0.5377 | 0.0000 | 0.599 |
| 14 | 2.66 | 0.0852 | 0.2786 | 0.5640 | 0.0000 | 0.571 |
| 15 | 2.79 | 0.0853 | 0.2754 | 0.5568 | 0.0000 | 0.578 |
| 16 | 2.84 | 0.0825 | 0.2763 | 0.5615 | 0.0001 | 0.576 |
| 17 | 2.92 | 0.0971 | 0.3154 | 0.6385 | 0.0000 | 0.504 |
| 18 | 3.16 | 0.1133 | 0.3660 | 0.7401 | 0.0000 | 0.435 |
| 19 | 3.24 | 0.1061 | 0.3455 | 0.7005 | 0.0002 | 0.460 |
| 20 | 3.31 | 0.1060 | 0.3515 | 0.7132 | 0.0000 | 0.453 |
| 21 | 3.54 | 0.0903 | 0.3005 | 0.6108 | 0.0001 | 0.529 |
| 22 | 3.66 | 0.0861 | 0.2967 | 0.6078 | 0.0001 | 0.536 |
| 23 | 3.72 | 0.0630 | 0.2111 | 0.4301 | 0.0001 | 0.754 |
| 24 | 3.86 | 0.1038 | 0.3463 | 0.7040 | 0.0002 | 0.459 |
| 25 | 3.92 | 0.1077 | 0.3633 | 0.7393 | 0.0001 | 0.438 |
| 26 | 4.07 | 0.1410 | 0.4603 | 0.9345 | 0.0002 | 0.346 |
| 27 | 4.18 | 0.0933 | 0.3082 | 0.6264 | 0.0001 | 0.516 |
| 28 | 4.19 | 0.1176 | 0.3863 | 0.7840 | 0.0002 | 0.412 |
| 29 | 4.24 | 0.1150 | 0.3741 | 0.7590 | 0.0002 | 0.425 |
| 30 | 4.49 | 0.0990 | 0.3278 | 0.6671 | 0.0003 | 0.485 |
| 31 | 4.64 | 0.1036 | 0.3345 | 0.6794 | 0.0000 | 0.476 |
| 32 | 4.75 | 0.1464 | 0.4616 | 0.9339 | 0.0000 | 0.345 |
| 33 | 4.89 | 0.1370 | 0.4444 | 0.9025 | 0.0001 | 0.358 |
| 34 | 4.99 | 0.1428 | 0.4487 | 0.9079 | 0.0001 | 0.355 |
| 35 | 5.12 | 0.1226 | 0.4227 | 0.8738 | 0.0002 | 0.376 |
| 36 | 5.22 | 0.1201 | 0.3986 | 0.8150 | 0.0001 | 0.399 |
| 37 | 5.49 | 0.1522 | 0.5040 | 1.0277 | 0.0000 | 0.316 |
| 38 | 5.54 | 0.1234 | 0.4056 | 0.8288 | 0.0000 | 0.392 |
| 39 | 5.80 | 0.1172 | 0.3816 | 0.7792 | 0.0000 | 0.417 |
| 40 | 5.85 | 0.1213 | 0.3834 | 0.7769 | 0.0001 | 0.415 |
| 41 | 5.94 | 0.1434 | 0.4521 | 0.9175 | 0.0000 | 0.352 |
| 42 | 6.09 | 0.1368 | 0.4401 | 0.8957 | 0.0000 | 0.362 |
| 43 | 6.13 | 0.1559 | 0.4931 | 0.9986 | 0.0000 | 0.323 |
| 44 | 6.31 | 0.1256 | 0.3977 | 0.8081 | 0.0000 | 0.400 |
| 45 | 6.56 | 0.1851 | 0.5705 | 1.1544 | 0.0000 | 0.279 |
| 46 | 6.66 | 0.1437 | 0.4346 | 0.8771 | 0.0000 | 0.366 |
| 47 | 6.86 | 0.1813 | 0.5530 | 1.1180 | 0.0000 | 0.288 |
| 48 | 7.18 | 0.1644 | 0.5014 | 1.0122 | 0.0000 | 0.317 |
| 49 | 7.26 | 0.1625 | 0.4747 | 0.9518 | 0.0000 | 0.335 |
| 50 | 7.32 | 0.1177 | 0.3567 | 0.7207 | 0.0000 | 0.446 |
| 51 | 7.58 | 0.1688 | 0.4953 | 0.9956 | 0.0000 | 0.321 |
| 52 | 7.91 | 0.1293 | 0.3998 | 0.8140 | 0.0000 | 0.398 |
| 53 | 8.01 | 0.1140 | 0.3321 | 0.6692 | 0.0000 | 0.479 |
| 54 | 8.21 | 0.1153 | 0.3426 | 0.6960 | 0.0000 | 0.465 |
| 55 | 8.26 | 0.1376 | 0.4128 | 0.8392 | 0.0000 | 0.386 |
| 56 | 8.32 | 0.1220 | 0.3281 | 0.6514 | 0.0000 | 0.485 |
| 57 | 8.42 | 0.1218 | 0.3274 | 0.6506 | 0.0000 | 0.486 |
| 58 | 8.47 | 0.1104 | 0.3236 | 0.6532 | 0.0000 | 0.492 |
| 59 | 8.64 | 0.1466 | 0.4196 | 0.8414 | 0.0000 | 0.379 |
| 60 | 8.88 | 0.1288 | 0.3641 | 0.7307 | 0.0000 | 0.437 |
| 61 | 8.97 | 0.1492 | 0.4286 | 0.8608 | 0.0000 | 0.371 |
| 62 | 9.08 | 0.1578 | 0.4456 | 0.8938 | 0.0000 | 0.357 |
| 63 | 9.17 | 0.1392 | 0.3809 | 0.7627 | 0.0000 | 0.418 |
| 64 | 9.28 | 0.1555 | 0.4380 | 0.8817 | 0.0000 | 0.363 |
| 65 | 9.31 | 0.1139 | 0.3097 | 0.6181 | 0.0000 | 0.514 |
| 66 | 9.51 | 0.1677 | 0.4846 | 0.9781 | 0.0000 | 0.328 |
| 67 | 9.60 | 0.1774 | 0.4958 | 0.9956 | 0.0000 | 0.321 |
| 68 | 9.94 | 0.1710 | 0.4794 | 0.9748 | 0.0000 | 0.332 |
| 69 | 10.07 | 0.2014 | 0.6109 | 1.2353 | 0.0000 | 0.261 |
| 70 | 10.26 | 0.1406 | 0.3553 | 0.7014 | 0.0001 | 0.448 |
| 71 | 10.45 | 0.1321 | 0.3747 | 0.7551 | 0.0000 | 0.425 |
| 72 | 10.54 | 0.1664 | 0.4566 | 0.9159 | 0.0000 | 0.349 |
| 73 | 10.80 | 0.1745 | 0.4816 | 0.9692 | 0.0000 | 0.330 |
| 74 | 10.90 | 0.2036 | 0.5325 | 1.0614 | 0.0000 | 0.299 |
| 75 | 11.20 | 0.3011 | 0.7911 | 1.5750 | 0.0000 | 0.201 |
| 76 | 11.22 | 0.3160 | 0.8446 | 1.6920 | 0.0000 | 0.188 |
| 77 | 12.12 | 0.3345 | 0.8926 | 1.7999 | 0.0000 | 0.178 |
| 78 | 13.86 | 0.1522 | 0.4349 | 0.8877 | 0.0000 | 0.366 |
| 79 | 14.86 | 0.3449 | 0.7864 | 1.5354 | 0.0000 | 0.202 |
| 80 | 15.07 | 0.2590 | 0.6233 | 1.2313 | 0.0000 | 0.255 |
| 81 | 15.43 | 0.1646 | 0.3831 | 0.7530 | 0.0000 | 0.415 |
| 82 | 15.83 | 0.1712 | 0.4654 | 0.9503 | 0.0000 | 0.342 |
| 83 | 16.09 | 0.1485 | 0.3491 | 0.6841 | 0.0000 | 0.456 |
| 84 | 16.82 | 0.3676 | 0.7866 | 1.5083 | 0.0000 | 0.202 |
| 85 | 16.89 | 0.2561 | 0.5444 | 1.0396 | 0.0001 | 0.292 |
| 86 | 17.55 | 0.1378 | 0.3130 | 0.6049 | 0.0000 | 0.508 |
| 87 | 17.59 | 0.1172 | 0.2980 | 0.5906 | 0.0000 | 0.534 |
| 88 | 17.84 | 0.1256 | 0.3004 | 0.5879 | 0.0001 | 0.530 |
| 89 | 18.15 | 0.1558 | 0.3784 | 0.7416 | 0.0000 | 0.421 |
| 90 | 18.56 | 0.1618 | 0.4063 | 0.7959 | 0.0000 | 0.392 |
| 91 | 18.73 | 0.2074 | 0.4970 | 0.9677 | 0.0000 | 0.320 |
| 92 | 18.94 | 0.1984 | 0.4767 | 0.9302 | 0.0000 | 0.334 |
| 93 | 19.08 | 0.1356 | 0.3335 | 0.6509 | 0.0000 | 0.477 |
| 94 | 19.62 | 0.1904 | 0.4220 | 0.8074 | 0.0000 | 0.377 |
| 95 | 20.12 | 0.1224 | 0.2612 | 0.4940 | 0.0000 | 0.609 |
| 96 | 20.46 | 0.1163 | 0.2505 | 0.4748 | 0.0000 | 0.635 |
| 97 | 20.59 | 0.1024 | 0.2026 | 0.3771 | 0.0000 | 0.785 |
| 98 | 20.83 | 0.2999 | 0.5414 | 0.9864 | 0.0000 | 0.294 |
| 99 | 21.35 | 0.3484 | 0.7106 | 1.3328 | 0.0000 | 0.224 |
| 100 | 22.19 | 0.3975 | 0.6996 | 1.2668 | 0.0000 | 0.227 |
| 101 | 23.02 | 0.1579 | 0.2905 | 0.5291 | 0.0002 | 0.547 |
| 102 | 23.27 | 0.1015 | 0.1811 | 0.3273 | 0.0000 | 0.879 |

Over the whole mesh at 300 K, with the branches numbered by frequency and the means weighted by heat capacity:

| Branch | Mean THz | Heat capacity (kJ/(m³ K)) | Mean speed (km/s) | Mean width (THz) | Particle conductivity (mW/(m K)) |
| --- | --- | --- | --- | --- | --- |
| 1 | 0.75 | 28.7 | 1.106 | 0.3140 | 16.3 |
| 2 | 1.00 | 28.7 | 0.975 | 0.2397 | 23.6 |
| 3 | 1.23 | 28.7 | 0.804 | 0.2781 | 9.3 |
| 4 | 1.39 | 28.8 | 0.763 | 0.2764 | 7.7 |
| 5 | 1.53 | 28.8 | 0.631 | 0.2687 | 3.1 |
| 6 | 1.68 | 28.8 | 0.580 | 0.2810 | 2.3 |
| 7 | 1.79 | 28.7 | 0.506 | 0.3002 | 1.7 |
| 8 | 1.90 | 28.7 | 0.466 | 0.2973 | 1.5 |
| 9 | 2.01 | 28.7 | 0.515 | 0.2904 | 1.9 |
| 10 | 2.13 | 28.7 | 0.486 | 0.2961 | 1.6 |
| 11 | 2.24 | 28.6 | 0.457 | 0.2861 | 1.4 |
| 12 | 2.36 | 28.6 | 0.459 | 0.3170 | 1.3 |
| 13 | 2.47 | 28.6 | 0.420 | 0.3184 | 1.0 |
| 14 | 2.59 | 28.5 | 0.394 | 0.3029 | 1.0 |
| 15 | 2.72 | 28.5 | 0.480 | 0.3034 | 1.5 |
| 16 | 2.86 | 28.4 | 0.488 | 0.3015 | 1.5 |
| 17 | 2.98 | 28.4 | 0.485 | 0.3193 | 1.4 |
| 18 | 3.09 | 28.3 | 0.474 | 0.3210 | 1.3 |
| 19 | 3.22 | 28.3 | 0.446 | 0.3478 | 1.0 |
| 20 | 3.35 | 28.2 | 0.518 | 0.3254 | 1.5 |
| 21 | 3.47 | 28.2 | 0.441 | 0.3164 | 1.1 |
| 22 | 3.58 | 28.2 | 0.349 | 0.3186 | 0.7 |
| 23 | 3.68 | 28.1 | 0.426 | 0.3287 | 1.0 |
| 24 | 3.80 | 28.1 | 0.433 | 0.3274 | 1.0 |
| 25 | 3.91 | 28.0 | 0.415 | 0.3470 | 0.9 |
| 26 | 4.01 | 28.0 | 0.341 | 0.3340 | 0.6 |
| 27 | 4.11 | 27.9 | 0.396 | 0.3516 | 0.8 |
| 28 | 4.23 | 27.9 | 0.345 | 0.3585 | 0.6 |
| 29 | 4.36 | 27.8 | 0.363 | 0.3650 | 0.7 |
| 30 | 4.51 | 27.7 | 0.327 | 0.3480 | 0.5 |
| 31 | 4.67 | 27.6 | 0.314 | 0.3840 | 0.5 |
| 32 | 4.77 | 27.6 | 0.311 | 0.3965 | 0.4 |
| 33 | 4.88 | 27.5 | 0.235 | 0.3773 | 0.3 |
| 34 | 5.01 | 27.4 | 0.320 | 0.3938 | 0.5 |
| 35 | 5.15 | 27.3 | 0.338 | 0.4242 | 0.5 |
| 36 | 5.29 | 27.3 | 0.348 | 0.4040 | 0.5 |
| 37 | 5.46 | 27.2 | 0.295 | 0.4124 | 0.4 |
| 38 | 5.61 | 27.1 | 0.304 | 0.4443 | 0.4 |
| 39 | 5.71 | 27.0 | 0.391 | 0.4324 | 0.6 |
| 40 | 5.84 | 26.9 | 0.336 | 0.4492 | 0.4 |
| 41 | 6.03 | 26.8 | 0.280 | 0.4592 | 0.3 |
| 42 | 6.12 | 26.7 | 0.243 | 0.4097 | 0.2 |
| 43 | 6.25 | 26.6 | 0.274 | 0.4368 | 0.3 |
| 44 | 6.36 | 26.6 | 0.262 | 0.4344 | 0.3 |
| 45 | 6.52 | 26.4 | 0.235 | 0.5097 | 0.2 |
| 46 | 6.68 | 26.3 | 0.262 | 0.4732 | 0.2 |
| 47 | 6.92 | 26.1 | 0.250 | 0.4957 | 0.2 |
| 48 | 7.09 | 26.0 | 0.211 | 0.4805 | 0.2 |
| 49 | 7.19 | 25.9 | 0.179 | 0.4545 | 0.1 |
| 50 | 7.29 | 25.9 | 0.231 | 0.3988 | 0.2 |
| 51 | 7.60 | 25.6 | 0.241 | 0.4963 | 0.2 |
| 52 | 7.92 | 25.4 | 0.213 | 0.4043 | 0.2 |
| 53 | 8.05 | 25.2 | 0.226 | 0.3402 | 0.3 |
| 54 | 8.16 | 25.2 | 0.208 | 0.3708 | 0.2 |
| 55 | 8.22 | 25.1 | 0.209 | 0.3761 | 0.2 |
| 56 | 8.33 | 25.0 | 0.183 | 0.3657 | 0.1 |
| 57 | 8.42 | 24.9 | 0.207 | 0.3195 | 0.2 |
| 58 | 8.52 | 24.8 | 0.233 | 0.3299 | 0.3 |
| 59 | 8.67 | 24.7 | 0.258 | 0.3955 | 0.3 |
| 60 | 8.82 | 24.6 | 0.189 | 0.3725 | 0.2 |
| 61 | 8.94 | 24.5 | 0.303 | 0.3899 | 0.4 |
| 62 | 9.10 | 24.3 | 0.102 | 0.4482 | 0.0 |
| 63 | 9.20 | 24.2 | 0.213 | 0.3957 | 0.2 |
| 64 | 9.29 | 24.1 | 0.186 | 0.3818 | 0.1 |
| 65 | 9.38 | 24.1 | 0.222 | 0.3973 | 0.2 |
| 66 | 9.52 | 23.9 | 0.283 | 0.4529 | 0.3 |
| 67 | 9.70 | 23.8 | 0.338 | 0.4864 | 0.4 |
| 68 | 9.92 | 23.6 | 0.209 | 0.4966 | 0.1 |
| 69 | 10.06 | 23.4 | 0.160 | 0.5356 | 0.1 |
| 70 | 10.27 | 23.2 | 0.106 | 0.3665 | 0.0 |
| 71 | 10.49 | 23.0 | 0.111 | 0.4313 | 0.0 |
| 72 | 10.60 | 22.9 | 0.175 | 0.4884 | 0.1 |
| 73 | 10.85 | 22.6 | 0.158 | 0.5428 | 0.1 |
| 74 | 11.00 | 22.5 | 0.219 | 0.6024 | 0.1 |
| 75 | 11.25 | 22.2 | 0.227 | 0.8110 | 0.1 |
| 76 | 11.36 | 22.1 | 0.301 | 0.7252 | 0.2 |
| 77 | 12.16 | 21.3 | 0.130 | 0.9746 | 0.0 |
| 78 | 13.87 | 19.5 | 0.112 | 0.4647 | 0.0 |
| 79 | 14.89 | 18.4 | 0.185 | 0.7712 | 0.1 |
| 80 | 15.16 | 18.1 | 0.323 | 0.5751 | 0.2 |
| 81 | 15.45 | 17.8 | 0.251 | 0.3940 | 0.2 |
| 82 | 15.82 | 17.4 | 0.364 | 0.5534 | 0.3 |
| 83 | 16.06 | 17.2 | 0.315 | 0.3781 | 0.4 |
| 84 | 16.88 | 16.3 | 0.545 | 0.7131 | 0.4 |
| 85 | 17.18 | 16.0 | 0.749 | 0.5623 | 1.0 |
| 86 | 17.72 | 15.4 | 0.498 | 0.3259 | 0.7 |
| 87 | 17.88 | 15.2 | 0.537 | 0.3153 | 0.9 |
| 88 | 18.15 | 15.0 | 0.637 | 0.3214 | 1.4 |
| 89 | 18.39 | 14.7 | 0.784 | 0.3966 | 1.5 |
| 90 | 18.69 | 14.4 | 0.623 | 0.4082 | 0.9 |
| 91 | 18.89 | 14.2 | 0.478 | 0.4574 | 0.5 |
| 92 | 19.11 | 14.0 | 0.679 | 0.4708 | 0.9 |
| 93 | 19.44 | 13.7 | 0.776 | 0.4533 | 1.5 |
| 94 | 19.78 | 13.3 | 0.714 | 0.3439 | 1.4 |
| 95 | 20.14 | 13.0 | 0.768 | 0.3373 | 1.6 |
| 96 | 20.40 | 12.7 | 0.441 | 0.3197 | 0.6 |
| 97 | 20.65 | 12.5 | 0.590 | 0.3632 | 1.0 |
| 98 | 20.91 | 12.3 | 0.456 | 0.6232 | 0.6 |
| 99 | 21.36 | 11.8 | 0.829 | 0.4846 | 1.2 |
| 100 | 21.95 | 11.3 | 0.368 | 0.8149 | 0.1 |
| 101 | 23.02 | 10.4 | 0.431 | 0.2874 | 0.4 |
| 102 | 23.76 | 9.8 | 0.728 | 0.1752 | 2.1 |

The heat capacity comes to 2.40 MJ/(m³ K), and the last column to 0.121 W/(m K). The mean mode moves at 0.38 km/s and has a width of 0.40 THz, against a mean spacing between branches of 23.96/102 = 0.23 THz. Weighted by the particle conductivity, the median speed is 1.03 km/s, the median lifetime 0.65 ps and the median mean free path 0.59 nm.

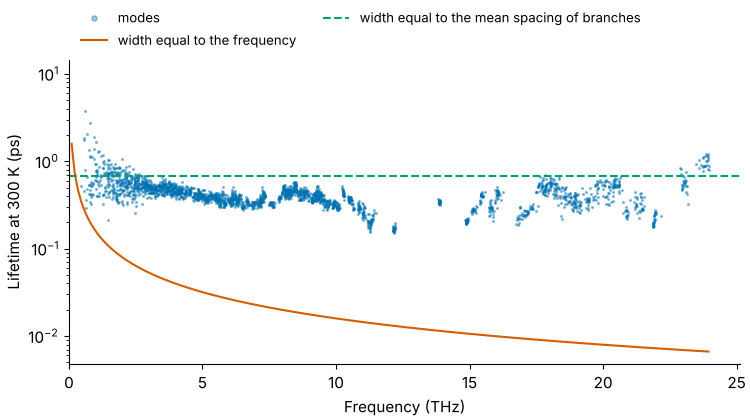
The lifetimes at 300 K of 2,500 modes of S42, picked at random from the mesh's distinct wave vectors. Modes below the dashed line overlap their neighbours, as do some above it where branches crowd. Below the solid line a mode would hardly oscillate, and none of those drawn lies there.

#### The conductivity

Conductivities are in W/(m K). x, y and z are the Cartesian axes in which the conventional cell's unit vectors are a = (1.000, −0.007, 0.004), b = (−0.247, 0.969, 0.009), c = (−0.089, −0.359, 0.929).

| T (K) | xx | yy | zz | yz | xz | xy | Mean as particles | Mean between branches | Mean in total | Width ÷ frequency, capped at 100%, mean by heat capacity |
| --- | --- | --- | --- | --- | --- | --- | --- | --- | --- | --- |
| 50 | 0.575 | 0.869 | 0.571 | 0.055 | 0.012 | −0.033 | 0.575 | 0.097 | 0.671 | 2.0% |
| 100 | 0.467 | 0.640 | 0.496 | 0.032 | 0.014 | −0.028 | 0.296 | 0.238 | 0.534 | 3.4% |
| 150 | 0.478 | 0.622 | 0.516 | 0.029 | 0.011 | −0.033 | 0.206 | 0.333 | 0.538 | 4.7% |
| 200 | 0.509 | 0.642 | 0.550 | 0.025 | 0.007 | −0.039 | 0.163 | 0.404 | 0.567 | 5.9% |
| 300 | 0.572 | 0.692 | 0.614 | 0.018 | 0.001 | −0.046 | 0.121 | 0.505 | 0.626 | 8.2% |
| 400 | 0.619 | 0.731 | 0.660 | 0.014 | −0.002 | −0.049 | 0.097 | 0.573 | 0.670 | 10.5% |
| 500 | 0.654 | 0.759 | 0.693 | 0.011 | −0.005 | −0.050 | 0.081 | 0.621 | 0.702 | 12.8% |
| 600 | 0.683 | 0.780 | 0.718 | 0.009 | −0.007 | −0.050 | 0.069 | 0.658 | 0.727 | 15.1% |
| 750 | 0.719 | 0.804 | 0.748 | 0.007 | −0.009 | −0.050 | 0.057 | 0.700 | 0.757 | 18.5% |
| 900 | 0.749 | 0.822 | 0.771 | 0.005 | −0.011 | −0.049 | 0.048 | 0.733 | 0.780 | 21.9% |

At 300 K the principal values are 0.556, 0.612 and 0.711, and the terms between branches give 81% of the mean. From 300 to 600 K the mean goes as T to the power 0.22, where particles with a classical heat capacity would give −1. The value at 50 K hangs on few modes, and is the least sure.

With the heat capacity C, the mean conductivity gives the diffusivity κ/C, which sets how fast a change of temperature spreads, and the effusivity √(κC), which sets how much heat a surface takes up.

| T (K) | κ (W/(m K)) | C (MJ/(m³ K)) | Diffusivity (mm²/s) | Effusivity (W √s/(m² K)) |
| --- | --- | --- | --- | --- |
| 100 | 0.534 | 1.24 | 0.430 | 810 |
| 300 | 0.626 | 2.40 | 0.261 | 1230 |
| 600 | 0.727 | 2.78 | 0.262 | 1420 |

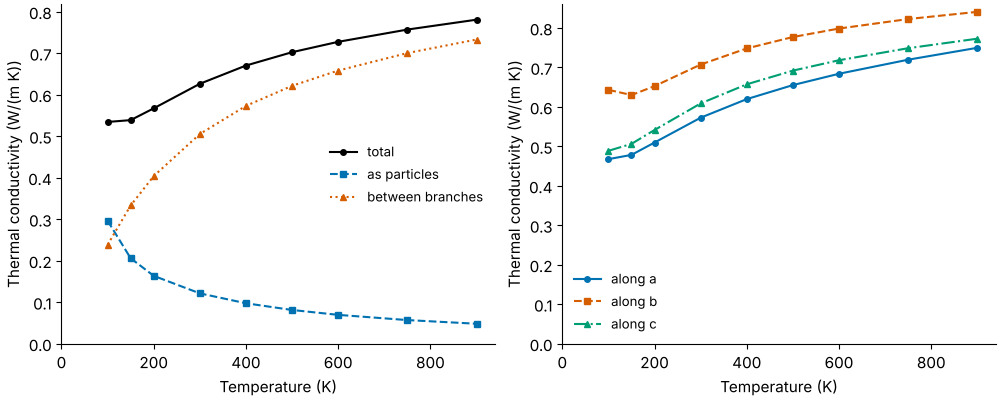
The lattice's thermal conductivity of S42, from the first run (on a mesh, with Lorentzian lines), as the mean over directions with its two parts (left), and in total along the conventional cell's axes (right).

#### Which phonons carry it

| Frequency (THz) | Particle conductivity at 300 K (mW/(m K)) |
| --- | --- |
| 0.00 to 1.20 | 50.0 |
| 1.20 to 2.40 | 21.5 |
| 2.40 to 3.59 | 12.1 |
| 3.59 to 4.79 | 7.3 |
| 4.79 to 5.99 | 3.7 |
| 5.99 to 7.19 | 1.9 |
| 7.19 to 8.38 | 1.4 |
| 8.38 to 9.58 | 2.1 |
| 9.58 to 10.78 | 0.8 |
| 10.78 to 11.98 | 0.4 |
| 11.98 to 13.17 | 0.0 |
| 13.17 to 14.37 | 0.0 |
| 14.37 to 15.57 | 0.5 |
| 15.57 to 16.77 | 0.7 |
| 16.77 to 17.96 | 3.1 |
| 17.96 to 19.16 | 4.9 |
| 19.16 to 20.36 | 4.9 |
| 20.36 to 21.56 | 3.0 |
| 21.56 to 22.76 | 0.3 |
| 22.76 to 23.95 | 2.5 |

| Mean free path up to (nm) | Share of the particle conductivity |
| --- | --- |
| 0.060 | 0.6% |
| 0.12 | 4.7% |
| 0.24 | 18.3% |
| 0.48 | 42.5% |
| 0.96 | 59.7% |
| 1.9 | 68.5% |
| 3.9 | 78.2% |
| 7.7 | 90.1% |

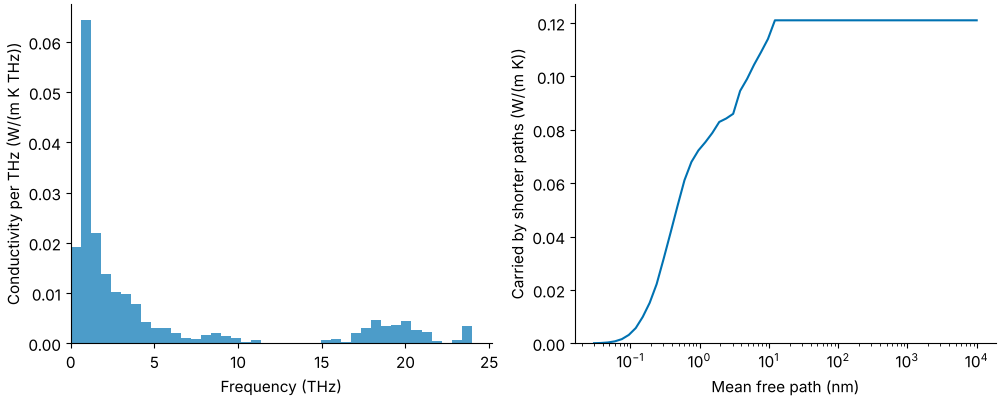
Which phonons of S42 carry the particle part of the conductivity at 300 K, by frequency (left) and accumulated over mean free path (right). Half of it comes from under 1.6 THz, and half from paths shorter than 0.59 nm.

Walls a distance L apart add a rate of about v/L to each mode. This is the mean conductivity with them, taking the terms between branches as unchanged, beside that of an isotopically pure crystal.

| T (K) | Large crystal | L = 10 nm | L = 30 nm | L = 100 nm | L = 1,000 nm | No isotopes |
| --- | --- | --- | --- | --- | --- | --- |
| 100 | 0.534 | 0.429 | 0.476 | 0.510 | 0.531 | 0.534 |
| 300 | 0.626 | 0.608 | 0.618 | 0.623 | 0.626 | 0.626 |
| 600 | 0.727 | 0.722 | 0.725 | 0.726 | 0.727 | 0.727 |

#### Convergence

At 300 K, as means over directions in W/(m K):

| Run | Wave vectors | Range of the constants (Å) | As particles | Between branches | Total |
| --- | --- | --- | --- | --- | --- |
| Main | 160 | 5.18 | 0.121 | 0.505 | 0.626 |
| Coarser mesh | 60 | 5.18 | 0.103 | 0.504 | 0.608 |
| Coarser mesh and shorter range | 60 | 4.25 | 0.109 | 0.500 | 0.609 |

The runs' differences give an error bar on the mean at 300 K. Where the finer mesh gives more, what a mesh misses is taken to go as its spacing.

| Source | Arithmetic | Change (W/(m K)) |
| --- | --- | --- |
| Mesh, carried on to an endless one | (0.626 − 0.608)/(∛(160/60) − 1) | 0.047 |
| Range of the constants | 0.609 − 0.608 | 0.001 |

The root of the sum of their squares is 0.047 W/(m K).

A finite mesh misses the longest sound waves, and relaxation times treat collisions that keep the crystal momentum as if they resisted the flow. Both tend to make the value too low, and leaving out four-phonon scattering and defects makes it too high.

### The polymorph's values

At 300 K the mean is 0.63 ± 0.05 W/(m K). That bar is the mean's alone, and covers the mesh and the range of the third-order constants, but those constants weren't tested against DFT for S42. It doesn't cover the harmonic supercell's size, four-phonon scattering, the shift of frequencies with temperature or defects, which may matter more.

At 300 K S42 conducts 0.572, 0.707 and 0.609 W/(m K) along its conventional axes a, b and c. Half of its particle part comes from mean free paths under 0.59 nm, and grains of 30 nm would bring the mean down to 0.618 W/(m K).

In S42 the modes' widths at 300 K average 8% of their frequencies, counting none as over 100%, and modes wider than their frequency hold 0.0% of the heat capacity. The theory takes the widths to be small, so the value is far rougher than its bar. For these phonons DFT's structure of S42 was relaxed afresh in the learned potential, which changed it by 3.5% in volume and up to 0.86 Å in an atom's place. The phonons are those of the result, which can differ from the search's structure too. The potential has no spins, so magnetic order, its heat capacity and its coupling to the lattice are left out. In S42 50% of the rms force at 600 K isn't harmonic, so its values at that temperature and above are rough. For F in S42 40% of the rms force isn't harmonic at 300 K, so that element's motion is rough from there. No separate long-range electric term is added to the phonons, so the splitting of longitudinal from transverse optical modes is missing at Γ and rough near it. The values are for a perfect crystal, and assume that the phase survives at each temperature.

Relaxed in the learned potential, S42 has the same structure as S33 and S4, with no atom over 0.01 Å from its counterpart. So these values are that one structure's, and can't tell those polymorphs apart.

The terms between branches here have Lorentzian lines, which overstate the pairs of modes that lie far apart in frequency. A rough test took the modes as damped oscillators instead, with 16 wave vectors, a small supercell and the widths found before. At 300 K it lowers the mean conductivity of S42 by 14%, or 17% in the worst direction. So the values with Lorentzians are probably too high by about that much, which their bars don't cover.

## Inelastic neutron scattering of polymorph S42

The phonons here are calculated in the learned interatomic potential that was used for the structure search.

A neutron that creates a phonon loses that phonon's energy, so the scattering at each momentum transfer Q maps the spectrum. For one mode of angular frequency ω and eigenvector e, the strength is |Σ b·exp(−Q·U·Q/2)·(Q·e)/√m|²·(n + 1)·ħ/(2ω). Σ runs over the primitive cell's N atoms, b is the natural element's coherent scattering length in pymatgen's table, U the atom's mean square displacement, m its mass and n the mode's occupation. The dynamical matrix is taken at Q with the atoms' positions in its phases, so e already holds the phase factor through which the atoms interfere. S(Q, E) is the sum of the strengths in an energy bin, averaged over the directions of Q, and divided by N and by the bin's width. Modes under 0.1 THz are left out.

### Polymorph S42

The phonons are the learned potential's, from a supercell of 2720 atoms. In each of 40 shells of Q, 0.25 1/Å thick, 100 vectors were drawn at random. The table gives S(Q, E) in thousandths of fm² per meV and atom, averaged over ranges of Q in 1/Å. Empty rows are skipped. Below the optical modes the scattering comes from few of the vectors, and is the least sure. Warming fills the low modes, but its thermal factor also weakens every one-phonon line, so the warm spectrum can lie under the cold one at high energies.

| Energy (meV) | 20 K, Q 0 to 2 | 20 K, Q 2 to 4 | 20 K, Q 4 to 6 | 20 K, Q 6 to 8 | 20 K, Q 8 to 10 | 300 K, Q 2 to 10 |
| --- | --- | --- | --- | --- | --- | --- |
| 0.0 to 2.6 | 0.4 | 9.9 | 35.4 | 50.0 | 92.4 | 158.2 |
| 2.6 to 5.2 | 2.0 | 63.6 | 149.9 | 228.2 | 330.5 | 425.1 |
| 5.2 to 7.7 | 2.7 | 72.9 | 161.3 | 268.2 | 364.2 | 330.7 |
| 7.7 to 10.3 | 2.6 | 58.8 | 138.0 | 218.1 | 310.4 | 213.7 |
| 10.3 to 12.9 | 2.2 | 40.5 | 97.4 | 156.0 | 216.8 | 131.0 |
| 12.9 to 15.5 | 2.2 | 34.2 | 81.5 | 134.5 | 184.8 | 97.8 |
| 15.5 to 18.0 | 2.5 | 30.3 | 73.2 | 124.4 | 171.8 | 79.9 |
| 18.0 to 20.6 | 2.2 | 24.2 | 57.5 | 100.5 | 135.2 | 56.3 |
| 20.6 to 23.2 | 1.8 | 20.3 | 48.0 | 81.0 | 112.0 | 42.7 |
| 23.2 to 25.8 | 2.1 | 20.2 | 50.0 | 87.1 | 113.5 | 41.5 |
| 25.8 to 28.3 | 2.1 | 15.4 | 36.9 | 62.7 | 88.2 | 28.9 |
| 28.3 to 30.9 | 2.6 | 13.7 | 34.5 | 58.2 | 82.9 | 24.8 |
| 30.9 to 33.5 | 1.7 | 8.3 | 21.9 | 36.0 | 51.7 | 14.9 |
| 33.5 to 36.1 | 4.2 | 15.9 | 42.3 | 72.2 | 99.8 | 27.9 |
| 36.1 to 38.6 | 3.9 | 13.2 | 34.3 | 61.6 | 84.9 | 22.9 |
| 38.6 to 41.2 | 2.5 | 8.1 | 22.4 | 39.2 | 54.3 | 14.9 |
| 41.2 to 43.8 | 2.2 | 7.3 | 19.8 | 36.6 | 48.0 | 11.3 |
| 43.8 to 46.4 | 1.1 | 5.2 | 13.0 | 24.8 | 35.7 | 10.0 |
| 46.4 to 49.0 | 0.6 | 3.2 | 7.9 | 14.5 | 20.7 | 5.8 |
| 49.0 to 51.5 | 0.3 | 1.8 | 4.8 | 8.7 | 12.5 | 3.8 |
| 56.7 to 59.3 | 0.2 | 1.9 | 4.9 | 8.1 | 12.9 | 3.6 |
| 59.3 to 61.8 | 0.2 | 1.8 | 4.7 | 7.3 | 12.1 | 3.3 |
| 61.8 to 64.4 | 0.3 | 3.8 | 9.3 | 16.1 | 22.4 | 6.2 |
| 64.4 to 67.0 | 0.3 | 3.0 | 7.7 | 13.6 | 19.3 | 5.5 |
| 67.0 to 69.6 | 0.1 | 0.6 | 1.4 | 2.4 | 3.8 | 1.0 |
| 69.6 to 72.1 | 0.3 | 1.9 | 5.0 | 8.5 | 12.0 | 3.4 |
| 72.1 to 74.7 | 0.3 | 2.7 | 6.5 | 11.0 | 16.1 | 4.3 |
| 74.7 to 77.3 | 0.3 | 2.6 | 6.5 | 11.3 | 16.0 | 4.4 |
| 77.3 to 79.9 | 0.4 | 2.8 | 6.8 | 12.4 | 17.5 | 4.7 |
| 79.9 to 82.5 | 0.5 | 2.0 | 5.1 | 9.4 | 12.9 | 3.5 |
| 82.5 to 85.0 | 0.7 | 2.3 | 6.0 | 12.0 | 16.7 | 4.3 |
| 85.0 to 87.6 | 0.6 | 2.0 | 5.5 | 9.4 | 14.0 | 3.4 |
| 87.6 to 90.2 | 0.2 | 0.8 | 2.0 | 3.6 | 5.0 | 1.3 |
| 90.2 to 92.8 | 0.2 | 0.8 | 2.3 | 4.1 | 6.0 | 1.4 |
| 92.8 to 95.3 | 0.1 | 0.5 | 1.4 | 2.5 | 3.4 | 0.7 |
| 95.3 to 97.9 | 0.1 | 0.4 | 1.0 | 1.8 | 2.4 | 0.5 |
| 97.9 to 100.5 | 0.1 | 0.5 | 1.3 | 2.2 | 3.0 | 0.7 |

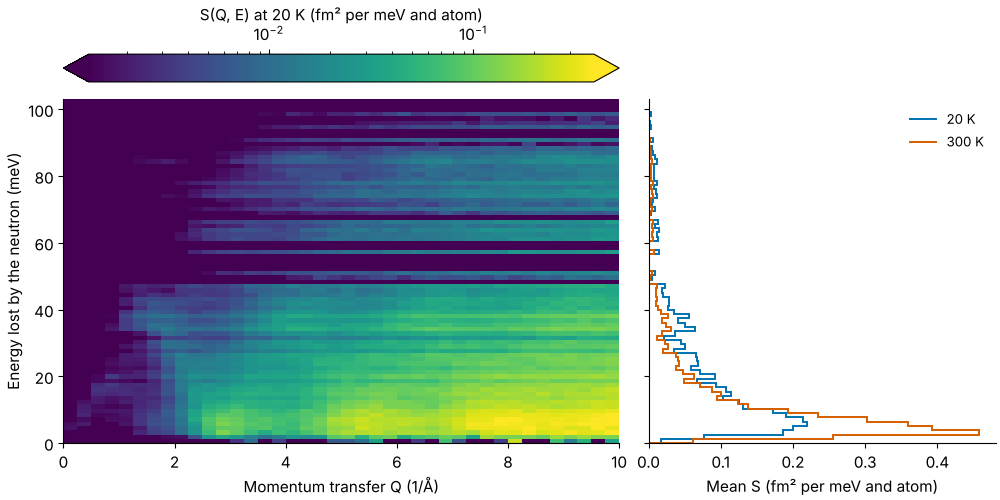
The coherent one-phonon scattering by a powder of S42 at 20 K (left, on a logarithmic scale), and its mean over Q from 2 to 10 1/Å at two temperatures (right). The speckle comes from sampling 100 vectors in each shell of Q.

These are the peaks of the mean spectrum at 20 K. A peak is a bin, 1.29 meV wide, that stands over three combined standard errors above the dip between it and any higher one. The search starts after the first bin that lies wholly above 0.1 THz, and at most the ten highest are listed.

| Energy (meV) | THz | S (fm² per meV and atom) | Standard error of S over ten batches of directions |
| --- | --- | --- | --- |
| 5.8 | 1.40 | 0.2199 | ±0.0025 |
| 14.8 | 3.58 | 0.1145 | ±0.0018 |
| 20.0 | 4.83 | 0.0920 | ±0.0009 |
| 23.8 | 5.76 | 0.0683 | ±0.0015 |
| 29.0 | 7.01 | 0.0501 | ±0.0008 |
| 34.1 | 8.26 | 0.0644 | ±0.0007 |
| 38.0 | 9.19 | 0.0567 | ±0.0005 |
| 47.0 | 11.37 | 0.0230 | ±0.0002 |
| 57.3 | 13.86 | 0.0140 | ±0.0003 |
| 63.8 | 15.42 | 0.0140 | ±0.0003 |

### Limits

As a test, six supercells were drawn from the harmonic phonons' own distribution of displacements, with zero-point motion. This is the rms force that the harmonic constants miss in them, as a share of the whole, at the first of 100, 300 and 600 K where it passes 40%. The test's supercell is smaller than the phonons', and has harmonic constants of its own. A large share need not shift an element's mean frequency much.

| T (K) | All atoms of S42 | F | V | Sr |
| --- | --- | --- | --- | --- |
| 300 | 37% | 40% | 31% | 39% |
| 600 | 50% | 55% | 40% | 50% |

The bars cover the sampling alone. Incoherent scattering, absorption, scattering by several phonons and the modes' widths are left out, as is which Q and E an instrument can reach. For these phonons DFT's structure of S42 was relaxed afresh in the learned potential, which changed it by 3.5% in volume and up to 0.86 Å in an atom's place. The phonons are those of the result, which can differ from the search's structure too. In S42 50% of the rms force at 600 K isn't harmonic, so its values at that temperature and above are rough. For F in S42 40% of the rms force isn't harmonic at 300 K, so that element's motion is rough from there. No separate long-range electric term is added to the phonons, so the splitting of longitudinal from transverse optical modes is missing at Γ and rough near it. The potential has no spins, and magnetic scattering is left out.

Relaxed in the learned potential, S42 has the same structure as S33 and S4, with no atom over 0.01 Å from its counterpart. So these values are that one structure's, and can't tell those polymorphs apart.

## Powder patterns and thermal motion of polymorph S42

DFT here is VASP in r²SCAN+rVV10.

The phonons here are calculated in the learned interatomic potential that was used for the structure search.

A powder pattern is how a laboratory would recognise the phase. The lines' places follow from the cell by Bragg's law, λ = 2d sin θ, and their strengths from the structure factor F = Σ f·exp(−2π² g·U·g)·exp(2πi g·r), summed over the atoms. Here g is the reciprocal vector of length 1/d, r an atom's place, U its tensor of mean square displacements, and f its scattering strength. For X-rays f starts at the atomic number and falls with sin θ/λ, and for neutrons it's a fixed length, which doesn't grow with the atomic number. Both come from standard tables for neutral, natural atoms. The wavelength is set to λ = 1.5406 Å (copper Kα₁) throughout.

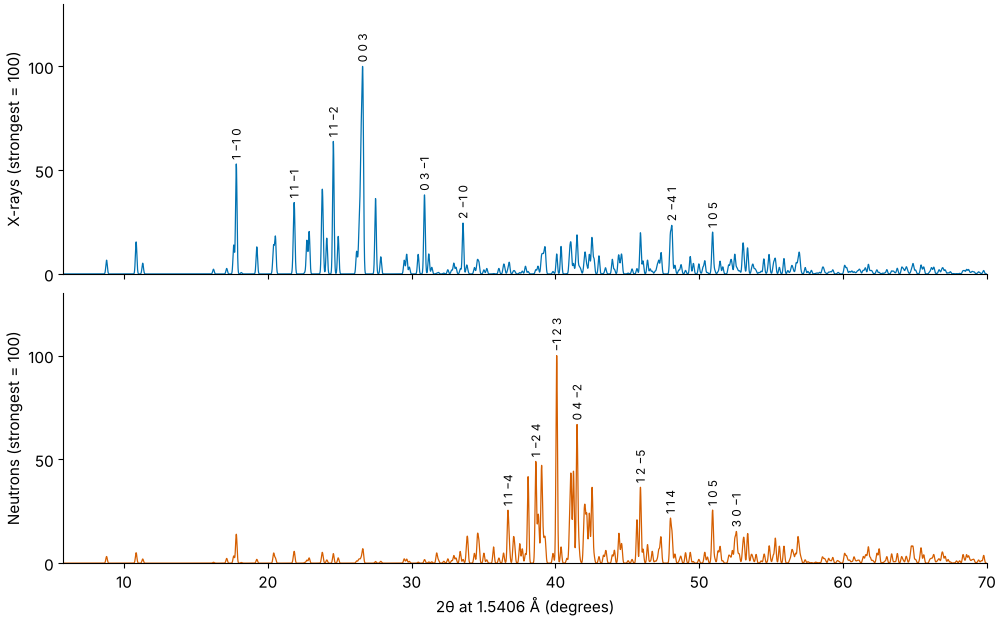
The calculated powder pattern of S42, for X-rays (top) and neutrons (bottom). Lines are given a full width of 0.12°, and some strong peaks are labelled, in the conventional cell of S42, by the reflection that adds the most at their top.

### Polymorph S42

DFT's static cell, in P1, has a = 5.352, b = 8.848 and c = 10.761 Å, with α = 109.7°, β = 93.4° and γ = 103.5°. The thermal strain comes from the learned potential's phonons in twelve strained cells. To first order it is the elastic compliance times Σ E·γ/V, where E is a mode's energy with its zero-point part, γ its Grüneisen tensor and V the volume. At 300 K that gives 0.00%, 0.94% and −0.03% along a, b and c. The cell then has a = 5.353, b = 8.933 and c = 10.758 Å, with α = 109.3°, β = 93.1° and γ = 102.8°, which is 1.7% larger in volume. The fractional coordinates are left as DFT's.

#### Thermal motion

An atom of mass m has U = Σ E·e·e*/(m·ω²), averaged over the mesh's wave vectors and summed over the branches, where E is a mode's energy with its zero-point part and e the atom's part of its eigenvector. These come from the learned potential's harmonic phonons, on a mesh of 10×8×6. A finite mesh misses a little of the longest waves' motion. At 300 K the distinct sites have the following, in Å², with B = 8π²U for the mean.

| Element and Wyckoff letter | x | y | z | Least U | Middle | Greatest | Mean U | B |
| --- | --- | --- | --- | --- | --- | --- | --- | --- |
| F a | 0.7338 | 0.6832 | 0.0346 | 0.0114 | 0.0179 | 0.0278 | 0.0190 | 1.50 |
| F a | 0.2728 | 0.4633 | 0.6727 | 0.0139 | 0.0240 | 0.0355 | 0.0245 | 1.93 |
| F a | 0.1956 | 0.6914 | 0.1787 | 0.0141 | 0.0294 | 0.0413 | 0.0282 | 2.23 |
| F a | 0.1723 | 0.9871 | 0.3282 | 0.0125 | 0.0225 | 0.0372 | 0.0240 | 1.90 |
| F a | 0.9234 | 0.9701 | 0.8002 | 0.0146 | 0.0227 | 0.0396 | 0.0256 | 2.02 |
| F a | 0.8030 | 0.3633 | 0.5741 | 0.0103 | 0.0230 | 0.0467 | 0.0267 | 2.11 |
| F a | 0.7951 | 0.3804 | 0.1209 | 0.0109 | 0.0245 | 0.0326 | 0.0227 | 1.79 |
| F a | 0.9642 | 0.9058 | 0.5547 | 0.0108 | 0.0228 | 0.0417 | 0.0251 | 1.98 |
| F a | 0.3618 | 0.9158 | 0.7264 | 0.0128 | 0.0241 | 0.0363 | 0.0244 | 1.93 |
| F a | 0.9797 | 0.2820 | 0.3166 | 0.0107 | 0.0254 | 0.0466 | 0.0276 | 2.18 |
| F a | 0.4907 | 0.8385 | 0.4543 | 0.0158 | 0.0364 | 0.0479 | 0.0334 | 2.64 |
| F a | 0.2043 | 0.5254 | 0.9070 | 0.0102 | 0.0217 | 0.0406 | 0.0242 | 1.91 |
| F a | 0.7641 | 0.7368 | 0.2744 | 0.0104 | 0.0164 | 0.0298 | 0.0188 | 1.49 |
| F a | 0.7826 | 0.9791 | 0.1793 | 0.0102 | 0.0361 | 0.0482 | 0.0315 | 2.49 |
| F a | 0.3540 | 0.2142 | 0.8803 | 0.0110 | 0.0274 | 0.0276 | 0.0220 | 1.74 |
| F a | 0.5058 | 0.2012 | 0.2356 | 0.0121 | 0.0235 | 0.0386 | 0.0247 | 1.95 |
| F a | 0.9563 | 0.2157 | 0.7234 | 0.0114 | 0.0218 | 0.0823 | 0.0385 | 3.04 |
| F a | 0.4431 | 0.5152 | 0.3378 | 0.0112 | 0.0173 | 0.0402 | 0.0229 | 1.81 |
| F a | 0.1602 | 0.8825 | 0.0481 | 0.0125 | 0.0244 | 0.0635 | 0.0335 | 2.64 |
| F a | 0.1010 | 0.2003 | 0.0832 | 0.0121 | 0.0226 | 0.0525 | 0.0291 | 2.30 |
| F a | 0.6907 | 0.4302 | 0.8241 | 0.0142 | 0.0419 | 0.0892 | 0.0484 | 3.82 |
| F a | 0.3539 | 0.1515 | 0.6214 | 0.0133 | 0.0228 | 0.0526 | 0.0296 | 2.33 |
| F a | 0.6150 | 0.0473 | 0.9936 | 0.0114 | 0.0283 | 0.0346 | 0.0248 | 1.96 |
| F a | 0.9352 | 0.6025 | 0.4255 | 0.0150 | 0.0325 | 0.0537 | 0.0337 | 2.66 |
| F a | 0.9880 | 0.6610 | 0.7733 | 0.0124 | 0.0242 | 0.0341 | 0.0236 | 1.86 |
| F a | 0.5982 | 0.6532 | 0.5893 | 0.0098 | 0.0303 | 0.0415 | 0.0272 | 2.15 |
| V a | 0.9672 | 0.4411 | 0.7476 | 0.0100 | 0.0117 | 0.0154 | 0.0124 | 0.98 |
| V a | 0.1740 | 0.0604 | 0.7245 | 0.0094 | 0.0109 | 0.0158 | 0.0120 | 0.95 |
| V a | 0.0034 | 0.8333 | 0.1729 | 0.0101 | 0.0114 | 0.0158 | 0.0124 | 0.98 |
| V a | 0.7942 | 0.1875 | 0.1507 | 0.0090 | 0.0109 | 0.0140 | 0.0113 | 0.89 |
| V a | 0.6957 | 0.7107 | 0.4464 | 0.0084 | 0.0101 | 0.0176 | 0.0120 | 0.95 |
| Sr a | 0.5611 | 0.7530 | 0.8321 | 0.0105 | 0.0146 | 0.0213 | 0.0155 | 1.22 |
| Sr a | 0.3738 | 0.3017 | 0.4525 | 0.0102 | 0.0144 | 0.0231 | 0.0159 | 1.25 |
| Sr a | 0.3951 | 0.4622 | 0.0903 | 0.0112 | 0.0121 | 0.0183 | 0.0138 | 1.09 |

| T (K) | Mean U of F | Mean U of V | Mean U of Sr |
| --- | --- | --- | --- |
| 0 | 0.0052 | 0.0018 | 0.0021 |
| 100 | 0.0106 | 0.0045 | 0.0054 |
| 200 | 0.0188 | 0.0082 | 0.0102 |
| 300 | 0.0274 | 0.0120 | 0.0151 |
| 400 | 0.0362 | 0.0159 | 0.0200 |
| 600 | 0.0539 | 0.0237 | 0.0299 |
| 900 | 0.0805 | 0.0354 | 0.0448 |

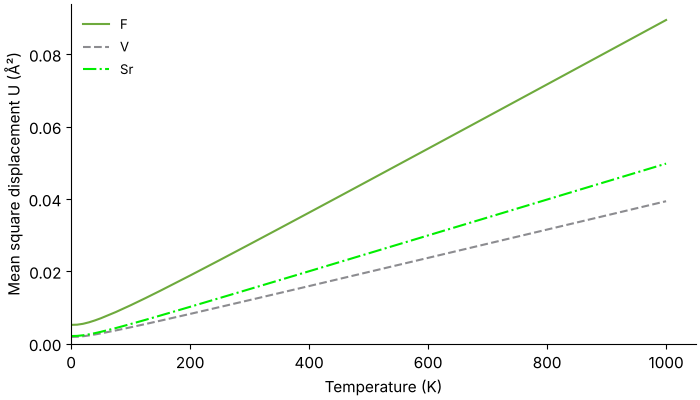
The harmonic mean square displacement along one direction in S42, averaged over directions and over each element's atoms. What remains at 0 K is zero-point motion.

#### The strongest X-ray line, worked through

For 1 1 −2, d = 3.6219 Å, so 2θ = 24.56° and sin θ/λ = 0.1380 per Å. Each element's sum is over its atoms in the calculated cell of 34, and holds their phases and thermal factors.

| Element | f (electrons) | Sum, real part | Imaginary part |
| --- | --- | --- | --- |
| F | 7.75 | −0.191 | 0.607 |
| V | 19.08 | −1.321 | −2.378 |
| Sr | 32.68 | −0.881 | −2.629 |

Adding f times each sum gives |F| = 138.2 electrons. The line's strength is |F|² times the number of equivalent reflections, 2, times the Lorentz and polarisation factor (1 + cos²2θ)/(sin²θ·cos θ) = 41.3. Neutrons have the same form without the factor 1 + cos²2θ.

#### Lines

From 2θ = 3.1° to 70°, 325 distinct reflections reach 1% of the strongest for X-rays or for neutrons. These are the 150 strongest. Reflections that overlap are listed apart.

| h k l | d (Å) | 2θ (°) | Equivalents | X-ray F (electrons) | X-ray strength (strongest = 100) | Neutron F (fm) | Neutron strength (strongest = 100) |
| --- | --- | --- | --- | --- | --- | --- | --- |
| 0 0 1 | 10.0523 | 8.79 | 2 | 15.6 | 10.4 | 4.7 | 3.2 |
| 0 1 0 | 8.1512 | 10.85 | 2 | 29.4 | 24.2 | 7.3 | 5.0 |
| 0 1 −1 | 7.8218 | 11.30 | 2 | 17.8 | 8.1 | 4.8 | 2.0 |
| 0 0 2 | 5.0261 | 17.63 | 2 | 45.6 | 21.7 | 9.8 | 3.4 |
| 1 −1 0 | 4.9761 | 17.81 | 2 | 90.2 | 82.9 | 19.9 | 13.9 |
| 1 −1 1 | 4.6102 | 19.24 | 2 | 48.5 | 20.4 | 7.8 | 1.8 |
| 1 0 1 | 4.3560 | 20.37 | 2 | 25.8 | 5.1 | 1.5 | 0.1 |
| 0 2 −1 | 4.3480 | 20.41 | 2 | 46.3 | 16.5 | 13.2 | 4.7 |
| −1 1 1 | 4.3228 | 20.53 | 2 | 60.1 | 27.5 | 9.4 | 2.3 |
| 0 2 0 | 4.0756 | 21.79 | 2 | 49.2 | 16.3 | 8.2 | 1.6 |
| 1 1 −1 | 4.0652 | 21.85 | 2 | 81.1 | 43.9 | 14.2 | 4.7 |
| 0 2 −2 | 3.9109 | 22.72 | 2 | 63.9 | 25.2 | 8.2 | 1.5 |
| 1 0 −2 | 3.8842 | 22.88 | 2 | 72.4 | 31.8 | 10.8 | 2.5 |
| 1 −2 1 | 3.7398 | 23.77 | 2 | 89.8 | 45.2 | 13.8 | 3.8 |
| 0 1 2 | 3.7309 | 23.83 | 2 | 72.1 | 28.9 | 10.5 | 2.2 |
| 1 −2 0 | 3.6902 | 24.10 | 2 | 58.8 | 18.8 | 6.0 | 0.7 |
| 1 −1 2 | 3.6884 | 24.11 | 2 | 39.0 | 8.3 | 6.7 | 0.9 |
| 1 1 −2 | 3.6219 | 24.56 | 2 | 138.2 | 100.0 | 15.6 | 4.6 |
| 0 1 −3 | 3.5734 | 24.90 | 2 | 74.7 | 28.3 | 11.8 | 2.6 |
| −1 1 2 | 3.4014 | 26.18 | 2 | 60.5 | 16.7 | 7.9 | 1.0 |
| 0 2 1 | 3.3844 | 26.31 | 2 | 49.6 | 11.1 | 8.5 | 1.2 |
| 1 0 2 | 3.3756 | 26.38 | 2 | 87.5 | 34.5 | 9.0 | 1.3 |
| 1 1 1 | 3.3623 | 26.49 | 2 | 139.4 | 86.8 | 11.5 | 2.1 |
| 0 0 3 | 3.3508 | 26.58 | 2 | 138.7 | 85.2 | 13.1 | 2.8 |
| 1 −2 2 | 3.3454 | 26.62 | 2 | 131.9 | 76.8 | 17.0 | 4.7 |
| −1 2 1 | 3.2416 | 27.49 | 2 | 117.5 | 56.9 | 7.2 | 0.8 |
| 0 2 −3 | 3.2000 | 27.86 | 2 | 56.8 | 13.0 | 7.7 | 0.9 |
| 1 2 −1 | 3.0267 | 29.49 | 2 | 53.9 | 10.3 | 12.5 | 2.1 |
| 1 0 −3 | 3.0097 | 29.66 | 2 | 65.0 | 14.8 | 12.2 | 2.0 |
| 1 1 −3 | 2.9916 | 29.84 | 2 | 38.6 | 5.1 | 8.2 | 0.9 |
| 1 2 −2 | 2.9326 | 30.46 | 2 | 66.7 | 14.8 | 6.3 | 0.5 |
| 0 3 −1 | 2.8922 | 30.89 | 2 | 127.4 | 52.2 | 9.7 | 1.1 |
| 1 −1 3 | 2.8897 | 30.92 | 2 | 51.4 | 8.5 | 7.3 | 0.6 |
| 1 2 0 | 2.8649 | 31.19 | 2 | 69.3 | 15.1 | 7.1 | 0.6 |
| 0 3 −2 | 2.8464 | 31.40 | 2 | 40.1 | 5.0 | 7.4 | 0.6 |
| 1 −3 1 | 2.8166 | 31.74 | 2 | 13.2 | 0.5 | 20.5 | 4.8 |
| 0 3 0 | 2.7171 | 32.94 | 2 | 45.0 | 5.7 | 16.6 | 2.9 |
| 0 1 −4 | 2.6824 | 33.38 | 2 | 21.8 | 1.3 | 23.0 | 5.6 |
| 2 −1 0 | 2.6670 | 33.58 | 2 | 119.5 | 38.4 | 13.1 | 1.8 |
| 1 0 3 | 2.6480 | 33.82 | 2 | 46.3 | 5.7 | 24.0 | 5.9 |
| 1 2 −3 | 2.6427 | 33.89 | 2 | 30.4 | 2.4 | 31.5 | 10.1 |
| 0 3 −3 | 2.6073 | 34.37 | 2 | 43.6 | 4.8 | 21.8 | 4.7 |
| 2 0 −1 | 2.5915 | 34.58 | 2 | 59.1 | 8.8 | 35.8 | 12.6 |
| 0 2 −4 | 2.5843 | 34.68 | 2 | 35.8 | 3.2 | 24.2 | 5.7 |
| 2 0 0 | 2.5842 | 34.68 | 2 | 43.1 | 4.7 | 18.7 | 3.4 |
| 2 −1 1 | 2.5597 | 35.03 | 2 | 35.3 | 3.1 | 22.4 | 4.8 |
| 0 0 4 | 2.5131 | 35.70 | 2 | 11.7 | 0.3 | 29.0 | 7.8 |
| 1 −3 3 | 2.4667 | 36.39 | 2 | 49.9 | 5.6 | 23.1 | 4.8 |
| −1 3 1 | 2.4476 | 36.69 | 2 | 27.8 | 1.7 | 29.0 | 7.4 |
| 1 1 −4 | 2.4467 | 36.70 | 2 | 22.5 | 1.1 | 43.6 | 16.7 |
| 2 0 −2 | 2.4409 | 36.79 | 2 | 61.8 | 8.4 | 30.1 | 8.0 |
| 2 0 1 | 2.4227 | 37.08 | 2 | 29.4 | 1.9 | 35.0 | 10.6 |
| 0 3 1 | 2.4171 | 37.17 | 2 | 29.3 | 1.9 | 29.1 | 7.3 |
| 1 0 −4 | 2.3953 | 37.52 | 2 | 21.8 | 1.0 | 33.2 | 9.4 |
| −2 1 2 | 2.3843 | 37.70 | 2 | 32.0 | 2.1 | 28.6 | 6.9 |
| −2 2 1 | 2.3709 | 37.92 | 2 | 53.1 | 5.8 | 23.2 | 4.5 |
| 2 1 −1 | 2.3600 | 38.10 | 2 | 30.0 | 1.8 | 71.1 | 41.7 |
| 1 −2 4 | 2.3285 | 38.64 | 2 | 24.9 | 1.2 | 67.8 | 36.9 |
| 2 −1 2 | 2.3284 | 38.64 | 2 | 31.3 | 1.9 | 38.5 | 11.9 |
| 1 −1 4 | 2.3200 | 38.78 | 2 | 53.2 | 5.5 | 45.7 | 16.7 |
| 1 3 −2 | 2.3160 | 38.85 | 2 | 18.5 | 0.7 | 39.6 | 12.4 |
| 1 3 −1 | 2.3069 | 39.01 | 2 | 47.5 | 4.4 | 39.3 | 12.2 |
| 2 −2 2 | 2.3051 | 39.04 | 2 | 65.4 | 8.2 | 66.0 | 34.3 |
| 2 1 0 | 2.3003 | 39.13 | 2 | 76.2 | 11.2 | 37.2 | 10.8 |
| 1 2 −4 | 2.2948 | 39.23 | 2 | 37.1 | 2.6 | 23.8 | 4.4 |
| 2 1 −2 | 2.2948 | 39.23 | 2 | 69.2 | 9.1 | 19.8 | 3.1 |
| 0 3 −4 | 2.2907 | 39.30 | 2 | 87.0 | 14.4 | 33.8 | 8.9 |
| 1 1 3 | 2.2613 | 39.83 | 2 | 31.8 | 1.9 | 24.8 | 4.7 |
| −1 2 3 | 2.2473 | 40.09 | 2 | 91.0 | 15.0 | 115.4 | 100.0 |
| 0 2 3 | 2.2312 | 40.39 | 2 | 107.7 | 20.8 | 32.4 | 7.8 |
| 1 2 2 | 2.2002 | 40.99 | 2 | 71.2 | 8.8 | 42.3 | 12.9 |
| 2 0 −3 | 2.2001 | 40.99 | 2 | 59.4 | 6.1 | 20.8 | 3.1 |
| 2 −3 1 | 2.1957 | 41.08 | 2 | 96.8 | 16.2 | 67.0 | 32.3 |
| 0 1 4 | 2.1937 | 41.11 | 2 | 58.7 | 5.9 | 37.2 | 9.9 |
| 1 3 0 | 2.1864 | 41.26 | 2 | 67.5 | 7.8 | 78.6 | 44.1 |
| 0 4 −2 | 2.1740 | 41.50 | 2 | 117.5 | 23.3 | 91.0 | 58.5 |
| −1 1 4 | 2.1736 | 41.51 | 2 | 47.5 | 3.8 | 28.5 | 5.7 |
| 2 −3 0 | 2.1688 | 41.61 | 2 | 38.4 | 2.5 | 34.5 | 8.3 |
| 0 4 −1 | 2.1502 | 41.99 | 2 | 55.0 | 5.0 | 49.3 | 16.8 |
| −1 3 2 | 2.1465 | 42.06 | 2 | 78.1 | 10.0 | 47.4 | 15.5 |
| 1 0 4 | 2.1454 | 42.08 | 2 | 55.5 | 5.0 | 29.7 | 6.1 |
| 2 1 1 | 2.1406 | 42.18 | 2 | 60.1 | 5.9 | 56.3 | 21.8 |
| 2 1 −3 | 2.1318 | 42.36 | 2 | 93.4 | 14.0 | 56.8 | 22.0 |
| 0 2 −5 | 2.1243 | 42.52 | 2 | 99.6 | 15.8 | 47.6 | 15.3 |
| 2 −3 2 | 2.1222 | 42.57 | 2 | 95.2 | 14.4 | 60.4 | 24.7 |
| −2 1 3 | 2.1165 | 42.69 | 2 | 82.7 | 10.8 | 22.4 | 3.4 |
| 0 3 2 | 2.1005 | 43.03 | 2 | 84.7 | 11.1 | 15.3 | 1.5 |
| 2 −2 3 | 2.0797 | 43.48 | 2 | 53.5 | 4.3 | 23.9 | 3.7 |
| 2 −1 3 | 2.0582 | 43.96 | 2 | 86.1 | 11.0 | 24.6 | 3.9 |
| −2 3 1 | 2.0517 | 44.10 | 2 | 48.7 | 3.5 | 31.1 | 6.1 |
| 2 2 −1 | 2.0400 | 44.37 | 2 | 69.0 | 6.9 | 15.7 | 1.5 |
| 0 4 0 | 2.0378 | 44.42 | 2 | 79.7 | 9.2 | 46.0 | 13.2 |
| 1 1 −5 | 2.0322 | 44.55 | 2 | 67.0 | 6.4 | 23.0 | 3.3 |
| 1 3 −4 | 2.0293 | 44.62 | 2 | 88.8 | 11.3 | 34.9 | 7.6 |
| 0 3 −5 | 1.9848 | 45.67 | 2 | 54.6 | 4.0 | 59.2 | 20.9 |
| 1 2 −5 | 1.9750 | 45.91 | 2 | 145.8 | 28.5 | 73.1 | 31.6 |
| 2 −3 3 | 1.9746 | 45.92 | 2 | 43.5 | 2.5 | 29.0 | 5.0 |
| 2 2 0 | 1.9674 | 46.10 | 2 | 75.4 | 7.6 | 33.5 | 6.6 |
| 0 4 −4 | 1.9554 | 46.40 | 2 | 58.9 | 4.5 | 24.2 | 3.4 |
| 1 −2 5 | 1.9549 | 46.41 | 2 | 67.5 | 6.0 | 31.1 | 5.6 |
| 2 0 −4 | 1.9421 | 46.74 | 2 | 40.3 | 2.1 | 31.5 | 5.7 |
| −1 4 1 | 1.9289 | 47.08 | 2 | 69.8 | 6.2 | 16.3 | 1.5 |
| 2 1 −4 | 1.9246 | 47.19 | 2 | 68.7 | 6.0 | 17.5 | 1.7 |
| 1 −1 5 | 1.9187 | 47.34 | 2 | 93.3 | 10.9 | 41.2 | 9.5 |
| 1 −4 4 | 1.9173 | 47.38 | 2 | 66.4 | 5.5 | 16.9 | 1.6 |
| 1 2 3 | 1.8945 | 47.98 | 2 | 105.5 | 13.5 | 40.1 | 8.8 |
| 1 1 4 | 1.8938 | 48.00 | 2 | 102.1 | 12.6 | 45.0 | 11.1 |
| 2 −4 1 | 1.8899 | 48.11 | 2 | 164.9 | 32.8 | 49.9 | 13.6 |
| −2 3 2 | 1.8821 | 48.32 | 2 | 64.6 | 5.0 | 24.4 | 3.2 |
| −2 1 4 | 1.8557 | 49.05 | 2 | 48.2 | 2.7 | 30.8 | 5.0 |
| 2 −2 4 | 1.8442 | 49.38 | 2 | 104.4 | 12.4 | 30.6 | 4.9 |
| 1 4 −3 | 1.8368 | 49.59 | 2 | 71.7 | 5.8 | 7.9 | 0.3 |
| 1 3 −5 | 1.8235 | 49.97 | 2 | 82.4 | 7.5 | 18.7 | 1.8 |
| −1 1 5 | 1.8138 | 50.26 | 2 | 64.7 | 4.6 | 3.5 | 0.1 |
| 0 1 5 | 1.8093 | 50.39 | 2 | 90.3 | 8.9 | 29.8 | 4.5 |
| 1 3 2 | 1.7928 | 50.89 | 2 | 87.7 | 8.2 | 38.6 | 7.4 |
| 1 0 5 | 1.7912 | 50.94 | 2 | 151.6 | 24.4 | 60.4 | 18.1 |
| 1 −5 2 | 1.7747 | 51.45 | 2 | 95.0 | 9.4 | 38.2 | 7.1 |
| 0 1 −6 | 1.7686 | 51.64 | 2 | 72.0 | 5.3 | 15.2 | 1.1 |
| 2 3 −2 | 1.7560 | 52.04 | 2 | 69.6 | 4.9 | 8.7 | 0.4 |
| 1 4 −4 | 1.7517 | 52.17 | 2 | 73.5 | 5.4 | 18.5 | 1.6 |
| 1 4 0 | 1.7497 | 52.24 | 2 | 82.6 | 6.8 | 6.1 | 0.2 |
| −1 4 2 | 1.7474 | 52.31 | 2 | 34.6 | 1.2 | 30.1 | 4.3 |
| 1 −5 3 | 1.7425 | 52.47 | 2 | 119.5 | 14.1 | 45.0 | 9.6 |
| 3 0 −1 | 1.7389 | 52.59 | 2 | 48.8 | 2.4 | 50.1 | 11.8 |
| −3 2 1 | 1.7264 | 53.00 | 2 | 70.1 | 4.8 | 20.4 | 1.9 |
| 2 1 3 | 1.7249 | 53.05 | 2 | 122.8 | 14.6 | 33.9 | 5.3 |
| 0 3 −6 | 1.7229 | 53.12 | 2 | 29.8 | 0.9 | 38.8 | 7.0 |
| 2 1 −5 | 1.7158 | 53.35 | 2 | 132.3 | 16.7 | 44.6 | 9.2 |
| −3 1 2 | 1.7144 | 53.40 | 2 | 66.6 | 4.2 | 37.9 | 6.6 |
| 3 0 −2 | 1.7043 | 53.74 | 2 | 80.1 | 6.0 | 18.4 | 1.5 |
| 1 −5 0 | 1.6826 | 54.49 | 2 | 105.5 | 10.1 | 22.0 | 2.2 |
| 2 −4 4 | 1.6727 | 54.84 | 2 | 106.4 | 10.1 | 23.3 | 2.4 |
| 2 3 0 | 1.6718 | 54.87 | 2 | 74.7 | 5.0 | 36.7 | 5.9 |
| 3 0 1 | 1.6599 | 55.30 | 2 | 97.9 | 8.4 | 46.1 | 9.2 |
| −3 2 2 | 1.6523 | 55.58 | 2 | 72.8 | 4.6 | 41.4 | 7.4 |
| 2 3 −4 | 1.6441 | 55.88 | 2 | 74.8 | 4.8 | 32.3 | 4.5 |
| 1 −3 6 | 1.6435 | 55.90 | 2 | 74.0 | 4.7 | 19.9 | 1.7 |
| −2 4 2 | 1.6208 | 56.75 | 2 | 91.6 | 7.0 | 12.1 | 0.6 |
| 1 1 5 | 1.6183 | 56.85 | 2 | 57.2 | 2.7 | 39.6 | 6.5 |
| −3 1 3 | 1.6175 | 56.88 | 2 | 79.1 | 5.2 | 35.2 | 5.1 |
| −3 3 1 | 1.6157 | 56.95 | 2 | 104.2 | 8.9 | 29.4 | 3.6 |
| 3 −3 2 | 1.6145 | 57.00 | 2 | 93.1 | 7.1 | 23.6 | 2.3 |
| 3 1 0 | 1.6048 | 57.37 | 2 | 77.4 | 4.8 | 19.8 | 1.6 |
| −3 1 4 | 1.5008 | 61.76 | 2 | 96.2 | 6.3 | 43.1 | 6.8 |
| 1 −6 2 | 1.4845 | 62.51 | 2 | 41.6 | 1.2 | 41.7 | 6.3 |
| 2 4 −4 | 1.4663 | 63.38 | 2 | 58.1 | 2.2 | 35.5 | 4.5 |
| 3 −3 4 | 1.4389 | 64.74 | 2 | 45.7 | 1.3 | 42.6 | 6.2 |
| 1 3 4 | 1.4253 | 65.43 | 2 | 103.7 | 6.5 | 45.6 | 7.0 |
| 3 2 −4 | 1.4216 | 65.62 | 2 | 86.1 | 4.5 | 19.4 | 1.3 |

### Limits

As a test, six supercells were drawn from the harmonic phonons' own distribution of displacements, with zero-point motion. This is the rms force that the harmonic constants miss in them, as a share of the whole, at the first of 100, 300 and 600 K where it passes 40%. The test's supercell is smaller than the phonons', and has harmonic constants of its own. A large share need not shift an element's mean frequency much.

| T (K) | All atoms of S42 | F | V | Sr |
| --- | --- | --- | --- | --- |
| 300 | 37% | 40% | 31% | 39% |
| 600 | 50% | 55% | 40% | 50% |

Texture, absorption, anomalous scattering and diffuse scattering are left out. The peaks' angles have no error bar, since the learned potential's relaxed structure is too far from DFT's for their lines to be compared. The neutron pattern is the nuclei's alone, with no magnetic lines. For these phonons DFT's structure of S42 was relaxed afresh in the learned potential, which changed it by 3.5% in volume and up to 0.86 Å in an atom's place. Only the thermal motion and expansion come from the result, which can differ from the search's structure too. In S42 50% of the rms force at 600 K isn't harmonic, so its values at that temperature and above are rough. For F in S42 40% of the rms force isn't harmonic at 300 K, so that element's motion is rough from there. No separate long-range electric term is added to the phonons, so the splitting of longitudinal from transverse optical modes is missing at Γ and rough near it.

Relaxed in the learned potential, S42 has the same structure as S33 and S4, with no atom over 0.01 Å from its counterpart. So the thermal motion and expansion here are that one structure's, and can't tell those polymorphs apart.

## Local structure and the atoms' vibrations of polymorph S42

The phonons here are calculated in the learned interatomic potential that was used for the structure search.

Total scattering and X-ray absorption fine structure see distances between atoms, blurred by vibration. Neighbours tend to move together, so the blur is less than their separate motions would give. For two atoms joined by the unit vector d, the mean square relative displacement is σ² = d·U₁·d + d·U₂·d − 2⟨(d·u₁)(d·u₂)⟩, where U is an atom's own mean square displacement and the last term is summed over all the phonons with their phases.

### Polymorph S42

The phonons are the learned potential's, from a supercell of 2720 atoms and a mesh of 10×8×6 wave vectors. Distances are those of its static structure, with no thermal expansion.

#### Near contacts

Each row is a set of contacts that symmetry makes equal, in the first shell of its two elements. Two elements are listed if their shortest distance is within 1.25 times the larger of their nearest-neighbour distances. A shell ends at the widest gap in their distances that begins within 1.35 times the shortest. σ² is in Å². The last column is the share of the two atoms' separate motion at 300 K that their moving together removes.

| Pair | Length (Å) | In the primitive cell | σ² at 20 K | σ² at 100 K | σ² at 200 K | σ² at 300 K | σ² at 450 K | σ² at 600 K | Correlation |
| --- | --- | --- | --- | --- | --- | --- | --- | --- | --- |
| V–F | 1.716 | 1 | 0.0016 | 0.0017 | 0.0017 | 0.0018 | 0.0021 | 0.0024 | 94% |
| V–F | 1.722 | 1 | 0.0018 | 0.0019 | 0.0020 | 0.0023 | 0.0027 | 0.0033 | 90% |
| V–F | 1.730 | 1 | 0.0017 | 0.0017 | 0.0017 | 0.0018 | 0.0020 | 0.0024 | 94% |
| V–F | 1.737 | 1 | 0.0017 | 0.0017 | 0.0017 | 0.0018 | 0.0021 | 0.0025 | 94% |
| V–F | 1.770 | 1 | 0.0019 | 0.0019 | 0.0020 | 0.0022 | 0.0026 | 0.0031 | 92% |
| V–F | 1.773 | 1 | 0.0019 | 0.0019 | 0.0020 | 0.0022 | 0.0026 | 0.0032 | 91% |
| V–F | 1.775 | 1 | 0.0021 | 0.0022 | 0.0024 | 0.0027 | 0.0034 | 0.0042 | 88% |
| V–F | 1.777 | 1 | 0.0019 | 0.0019 | 0.0020 | 0.0022 | 0.0027 | 0.0032 | 92% |
| V–F | 1.798 | 1 | 0.0020 | 0.0021 | 0.0022 | 0.0024 | 0.0030 | 0.0036 | 90% |
| V–F | 1.804 | 1 | 0.0019 | 0.0019 | 0.0020 | 0.0022 | 0.0026 | 0.0032 | 90% |
| V–F | 1.805 | 1 | 0.0020 | 0.0020 | 0.0020 | 0.0022 | 0.0027 | 0.0032 | 90% |
| V–F | 1.810 | 1 | 0.0020 | 0.0020 | 0.0021 | 0.0022 | 0.0027 | 0.0032 | 91% |
| V–F | 1.812 | 1 | 0.0020 | 0.0020 | 0.0021 | 0.0023 | 0.0028 | 0.0034 | 91% |
| V–F | 1.815 | 1 | 0.0020 | 0.0020 | 0.0021 | 0.0023 | 0.0027 | 0.0033 | 92% |
| V–F | 1.816 | 1 | 0.0020 | 0.0020 | 0.0021 | 0.0023 | 0.0028 | 0.0033 | 90% |
| V–F | 1.823 | 1 | 0.0020 | 0.0021 | 0.0022 | 0.0025 | 0.0031 | 0.0038 | 87% |
| V–F | 1.843 | 1 | 0.0021 | 0.0021 | 0.0022 | 0.0025 | 0.0030 | 0.0037 | 90% |
| V–F | 1.844 | 1 | 0.0021 | 0.0021 | 0.0022 | 0.0025 | 0.0031 | 0.0037 | 90% |
| V–F | 1.853 | 1 | 0.0023 | 0.0024 | 0.0027 | 0.0032 | 0.0041 | 0.0051 | 90% |
| V–F | 1.878 | 1 | 0.0023 | 0.0024 | 0.0025 | 0.0029 | 0.0037 | 0.0045 | 87% |
| V–F | 1.897 | 1 | 0.0027 | 0.0028 | 0.0032 | 0.0039 | 0.0052 | 0.0065 | 85% |
| V–F | 1.913 | 1 | 0.0024 | 0.0025 | 0.0028 | 0.0033 | 0.0042 | 0.0052 | 89% |
| V–F | 1.922 | 1 | 0.0025 | 0.0026 | 0.0029 | 0.0034 | 0.0044 | 0.0055 | 85% |
| V–F | 1.925 | 1 | 0.0025 | 0.0026 | 0.0029 | 0.0035 | 0.0045 | 0.0057 | 85% |
| V–F | 1.937 | 1 | 0.0026 | 0.0027 | 0.0031 | 0.0038 | 0.0050 | 0.0063 | 85% |
| V–F | 1.943 | 1 | 0.0026 | 0.0027 | 0.0031 | 0.0037 | 0.0049 | 0.0062 | 82% |
| V–F | 1.950 | 1 | 0.0026 | 0.0027 | 0.0031 | 0.0038 | 0.0050 | 0.0063 | 85% |
| V–F | 1.960 | 1 | 0.0029 | 0.0031 | 0.0038 | 0.0048 | 0.0064 | 0.0082 | 80% |
| V–F | 1.969 | 1 | 0.0027 | 0.0028 | 0.0032 | 0.0039 | 0.0052 | 0.0066 | 82% |
| V–F | 1.989 | 1 | 0.0029 | 0.0031 | 0.0038 | 0.0047 | 0.0064 | 0.0082 | 76% |
| Sr–F | 2.396 | 1 | 0.0032 | 0.0038 | 0.0052 | 0.0069 | 0.0098 | 0.0127 | 69% |
| Sr–F | 2.414 | 1 | 0.0036 | 0.0042 | 0.0058 | 0.0079 | 0.0111 | 0.0145 | 72% |
| Sr–F | 2.432 | 1 | 0.0036 | 0.0045 | 0.0066 | 0.0091 | 0.0130 | 0.0170 | 66% |
| Sr–F | 2.436 | 1 | 0.0037 | 0.0043 | 0.0060 | 0.0081 | 0.0115 | 0.0150 | 70% |
| Sr–F | 2.441 | 1 | 0.0038 | 0.0044 | 0.0062 | 0.0084 | 0.0119 | 0.0156 | 75% |
| Sr–F | 2.445 | 1 | 0.0039 | 0.0046 | 0.0064 | 0.0087 | 0.0124 | 0.0162 | 71% |
| Sr–F | 2.449 | 1 | 0.0035 | 0.0044 | 0.0064 | 0.0087 | 0.0124 | 0.0162 | 67% |
| Sr–F | 2.457 | 1 | 0.0035 | 0.0044 | 0.0064 | 0.0087 | 0.0125 | 0.0163 | 71% |
| Sr–F | 2.481 | 1 | 0.0040 | 0.0047 | 0.0068 | 0.0092 | 0.0132 | 0.0172 | 64% |
| Sr–F | 2.483 | 1 | 0.0038 | 0.0048 | 0.0072 | 0.0099 | 0.0142 | 0.0186 | 62% |
| Sr–F | 2.510 | 1 | 0.0040 | 0.0054 | 0.0083 | 0.0115 | 0.0167 | 0.0219 | 67% |
| Sr–F | 2.531 | 1 | 0.0043 | 0.0055 | 0.0084 | 0.0118 | 0.0170 | 0.0223 | 62% |
| Sr–F | 2.534 | 1 | 0.0047 | 0.0060 | 0.0092 | 0.0129 | 0.0186 | 0.0245 | 61% |
| Sr–F | 2.534 | 1 | 0.0049 | 0.0064 | 0.0099 | 0.0139 | 0.0202 | 0.0266 | 65% |
| Sr–F | 2.560 | 1 | 0.0050 | 0.0065 | 0.0101 | 0.0142 | 0.0206 | 0.0271 | 64% |
| Sr–F | 2.560 | 1 | 0.0047 | 0.0060 | 0.0090 | 0.0125 | 0.0181 | 0.0238 | 58% |
| Sr–F | 2.566 | 1 | 0.0053 | 0.0079 | 0.0130 | 0.0186 | 0.0273 | 0.0360 | 52% |
| Sr–F | 2.566 | 1 | 0.0053 | 0.0072 | 0.0113 | 0.0159 | 0.0232 | 0.0306 | 66% |
| Sr–F | 2.568 | 1 | 0.0050 | 0.0066 | 0.0102 | 0.0143 | 0.0208 | 0.0274 | 44% |
| Sr–F | 2.579 | 1 | 0.0050 | 0.0071 | 0.0114 | 0.0162 | 0.0236 | 0.0312 | 57% |
| Sr–F | 2.581 | 1 | 0.0050 | 0.0064 | 0.0098 | 0.0138 | 0.0200 | 0.0263 | 58% |
| Sr–F | 2.710 | 1 | 0.0059 | 0.0085 | 0.0138 | 0.0197 | 0.0289 | 0.0382 | 32% |
| Sr–F | 2.785 | 1 | 0.0081 | 0.0149 | 0.0266 | 0.0389 | 0.0576 | 0.0765 | 8% |
| Sr–F | 3.045 | 1 | 0.0105 | 0.0233 | 0.0432 | 0.0638 | 0.0950 | 0.1264 | −16% |

Where a shell is narrow, a measurement sees its thermal σ² and the static variance of its lengths added together. By kind, and split at any gap of over 0.2 Å, these are:

| Pair | Contacts in the primitive cell | Mean length (Å) | Static variance (Å²) | Thermal σ² at 20 K (Å²) | At 300 K | Range of lengths (Å) | Range of σ² at 300 K |
| --- | --- | --- | --- | --- | --- | --- | --- |
| V–F | 30 | 1.844 | 0.0062 | 0.0022 | 0.0028 | 1.716 to 1.989 | 0.0018 to 0.0048 |
| Sr–F from 2.40 Å | 23 | 2.523 | 0.0082 | 0.0045 | 0.0130 | 2.396 to 2.785 | 0.0069 to 0.0389 |
| Sr–F from 3.04 Å | 1 | 3.045 | 0.0000 | 0.0105 | 0.0638 | 3.045 to 3.045 | 0.0638 to 0.0638 |

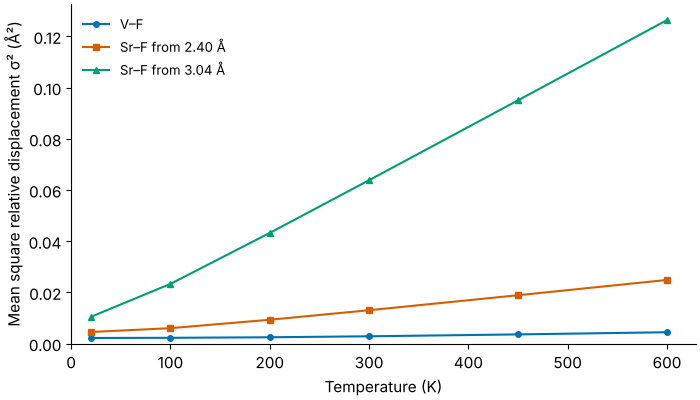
The mean σ² of each kind of near contact in S42. A stiff bond has a small value that rises slowly.

#### Pair distribution

Every pair within 13.5 Å adds a Gaussian of variance σ² at its distance. With ρᵢⱼ(r) the pairs of two elements per Å and per atom, each counted from both of its atoms, ρ the atoms per Å³ and w an element's weight, G(r) = Σ wᵢ·wⱼ·ρᵢⱼ(r)/(⟨w⟩²·r) − 4πr·ρ. Here ρ = 1/14.036. For X-rays w is taken as the atomic number, and for neutrons it is the natural element's scattering length in pymatgen's table. That length is negative for V, whose pairs with the other elements give negative peaks. At 300 K, in 1/Å²:

| r (Å) | X-rays | neutrons |
| --- | --- | --- |
| 1.20 | −1.07 | −1.07 |
| 1.30 | −1.16 | −1.16 |
| 1.40 | −1.25 | −1.25 |
| 1.50 | −1.34 | −1.34 |
| 1.60 | −1.40 | −1.43 |
| 1.70 | 0.25 | −1.67 |
| 1.80 | 3.00 | −1.99 |
| 1.90 | 1.21 | −1.94 |
| 2.00 | −0.49 | −1.90 |
| 2.10 | −1.75 | −1.88 |
| 2.20 | −1.85 | −1.84 |
| 2.30 | −1.06 | −0.83 |
| 2.40 | 1.07 | 2.35 |
| 2.50 | 2.42 | 5.53 |
| 2.60 | 1.70 | 5.68 |
| 2.70 | 0.17 | 3.46 |
| 2.80 | −0.94 | 1.45 |
| 2.90 | −1.50 | 0.34 |
| 3.00 | −1.80 | −0.31 |
| 3.10 | −1.98 | −0.75 |
| 3.20 | −2.08 | −1.04 |
| 3.30 | −2.05 | −1.18 |
| 3.40 | −1.81 | −1.06 |
| 3.50 | −1.22 | −0.68 |
| 3.60 | −0.33 | −0.62 |
| 3.70 | 1.00 | −0.24 |
| 3.80 | 1.53 | −0.43 |
| 3.90 | 1.56 | −1.07 |
| 4.00 | 2.20 | −1.12 |
| 4.10 | 2.62 | −0.93 |
| 4.20 | 2.05 | −0.69 |
| 4.30 | 0.73 | −0.46 |
| 4.40 | −0.09 | −0.31 |
| 4.50 | −0.16 | −0.14 |
| 4.60 | 0.05 | 0.14 |
| 4.70 | 0.21 | 0.50 |
| 4.80 | 0.30 | 0.89 |
| 4.90 | 0.22 | 1.17 |
| 5.00 | −0.07 | 1.27 |
| 5.10 | −0.39 | 1.16 |
| 5.20 | −0.56 | 0.91 |
| 5.30 | −0.56 | 0.63 |
| 5.40 | −0.39 | 0.39 |
| 5.50 | −0.02 | 0.26 |
| 5.60 | 0.28 | 0.22 |
| 5.70 | 0.46 | 0.15 |
| 5.80 | 0.45 | −0.08 |
| 5.90 | 0.09 | −0.44 |
| 6.00 | −0.45 | −0.73 |
| 6.10 | −0.81 | −0.84 |
| 6.20 | −0.91 | −0.88 |
| 6.30 | −0.85 | −0.84 |
| 6.40 | −0.78 | −0.70 |
| 6.50 | −0.79 | −0.53 |
| 6.60 | −0.76 | −0.40 |
| 6.70 | −0.64 | −0.36 |
| 6.80 | −0.46 | −0.33 |
| 6.90 | −0.16 | −0.20 |
| 7.00 | 0.30 | 0.12 |
| 7.10 | 0.74 | 0.49 |
| 7.20 | 1.08 | 0.79 |
| 7.30 | 1.27 | 0.91 |
| 7.40 | 1.24 | 0.87 |
| 7.50 | 1.13 | 0.80 |
| 7.60 | 0.99 | 0.76 |
| 7.70 | 0.70 | 0.67 |
| 7.80 | 0.25 | 0.47 |
| 7.90 | −0.15 | 0.18 |
| 8.00 | −0.40 | −0.16 |

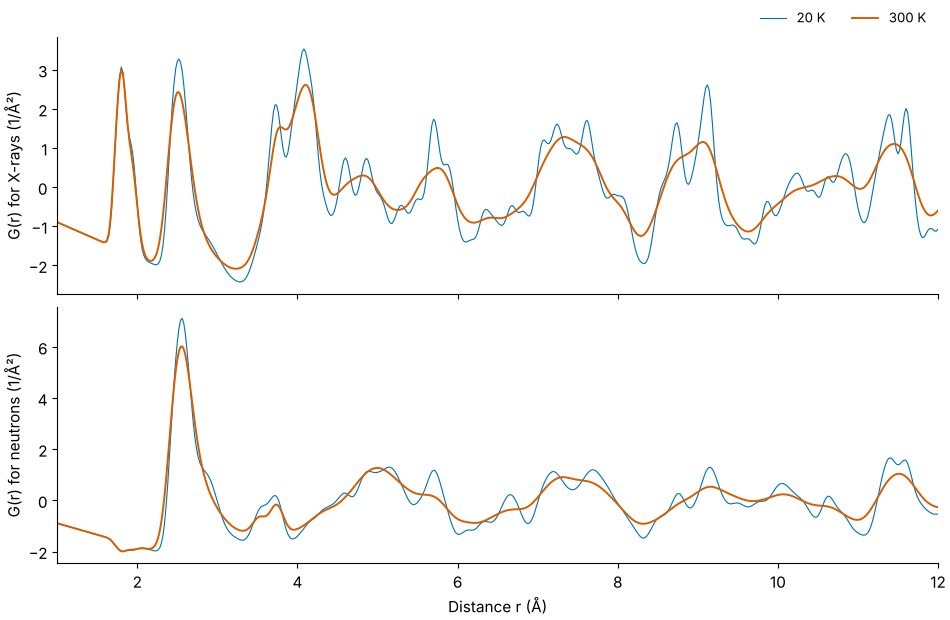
The reduced pair distribution function of S42 at 20 and 300 K, weighted for X-rays and for neutrons. The peaks' widths come from harmonic vibration alone, with no instrument's blur.

#### Kinetic energies and isotopes

An atom's kinetic energy K is half of its share of every mode's energy, and its mean force constant is its mass times its mean square angular frequency. K exceeds the classical 3kT/2 by an amount that, when hot, goes as the force constant over the mass, so among one element's sites the stiffest draws the heavy isotopes most. Modes too soft to count elsewhere are given their classical energy here. For a nominal isotope one unit heavier than the element's mean mass m, whether or not it has one, ln β = (K/kT − 3/2)/(m + 1), to first order in the mass. For the first site below at 300 K that is (46.258/25.852 − 1.5)/(19.00 + 1) = 14.47×10⁻³. Between two phases at equilibrium the difference of their 1000 ln β is the vibrational part of the fractionation, per thousand. In the heaviest elements the nucleus's size matters more.

| Element | Atoms | Nearest neighbour (Å) | K at 20 K (meV) | K at 300 K | K at 600 K | Force constant (N/m) | 1000 ln β at 300 K | At 600 K |
| --- | --- | --- | --- | --- | --- | --- | --- | --- |
| F | 1 | 1.897 | 27.459 | 46.258 | 81.494 | 121 | 14.47 | 3.81 |
| F | 1 | 1.853 | 27.749 | 46.886 | 81.862 | 133 | 15.68 | 4.16 |
| F | 1 | 1.815 | 27.053 | 47.186 | 82.091 | 141 | 16.26 | 4.39 |
| F | 1 | 1.775 | 28.091 | 47.407 | 82.205 | 144 | 16.69 | 4.50 |
| F | 1 | 1.777 | 28.400 | 47.870 | 82.483 | 153 | 17.59 | 4.77 |
| F | 1 | 1.816 | 28.047 | 47.620 | 82.328 | 148 | 17.10 | 4.62 |
| F | 1 | 1.804 | 28.997 | 48.021 | 82.552 | 155 | 17.88 | 4.83 |
| F | 1 | 1.925 | 30.179 | 48.184 | 82.575 | 155 | 18.19 | 4.85 |
| F | 1 | 1.810 | 27.145 | 47.248 | 82.134 | 142 | 16.38 | 4.43 |
| F | 1 | 1.798 | 29.350 | 48.021 | 82.520 | 154 | 17.88 | 4.80 |
| F | 1 | 1.730 | 28.189 | 48.882 | 83.171 | 176 | 19.54 | 5.43 |
| F | 1 | 1.922 | 27.743 | 46.552 | 81.647 | 126 | 15.04 | 3.96 |
| F | 1 | 1.960 | 29.733 | 47.537 | 82.191 | 143 | 16.94 | 4.48 |
| F | 1 | 1.913 | 31.187 | 48.657 | 82.821 | 162 | 19.11 | 5.09 |
| F | 1 | 1.805 | 28.208 | 47.635 | 82.342 | 149 | 17.13 | 4.63 |
| F | 1 | 1.844 | 27.927 | 47.217 | 82.071 | 140 | 16.32 | 4.37 |
| F | 1 | 1.937 | 30.435 | 48.290 | 82.622 | 156 | 18.40 | 4.90 |
| F | 1 | 1.878 | 28.736 | 47.042 | 81.923 | 134 | 15.99 | 4.22 |
| F | 1 | 1.722 | 28.541 | 48.511 | 82.911 | 167 | 18.83 | 5.18 |
| F | 1 | 1.843 | 27.768 | 47.188 | 82.052 | 139 | 16.27 | 4.35 |
| F | 1 | 1.716 | 28.872 | 49.326 | 83.442 | 185 | 20.40 | 5.69 |
| F | 1 | 1.770 | 29.042 | 48.195 | 82.671 | 159 | 18.21 | 4.95 |
| F | 1 | 1.773 | 28.903 | 48.124 | 82.624 | 158 | 18.08 | 4.90 |
| F | 1 | 1.737 | 28.815 | 48.993 | 83.209 | 177 | 19.76 | 5.47 |
| F | 1 | 1.812 | 28.763 | 47.777 | 82.404 | 150 | 17.41 | 4.69 |
| F | 1 | 1.823 | 28.654 | 47.837 | 82.442 | 151 | 17.52 | 4.73 |
| V | 1 | 1.716 | 35.549 | 52.011 | 84.815 | 608 | 9.85 | 2.70 |
| V | 1 | 1.770 | 35.555 | 51.796 | 84.665 | 594 | 9.69 | 2.65 |
| V | 1 | 1.722 | 34.799 | 51.420 | 84.453 | 576 | 9.41 | 2.57 |
| V | 1 | 1.773 | 35.603 | 51.922 | 84.732 | 599 | 9.79 | 2.67 |
| V | 1 | 1.730 | 34.833 | 51.742 | 84.706 | 600 | 9.65 | 2.66 |
| Sr | 1 | 2.432 | 11.468 | 40.166 | 78.261 | 99 | 0.61 | 0.15 |
| Sr | 1 | 2.396 | 11.519 | 40.241 | 78.301 | 104 | 0.64 | 0.16 |
| Sr | 1 | 2.441 | 12.368 | 40.375 | 78.367 | 113 | 0.70 | 0.18 |

### Limits

As a test, six supercells were drawn from the harmonic phonons' own distribution of displacements, with zero-point motion. This is the rms force that the harmonic constants miss in them, as a share of the whole, at the first of 100, 300 and 600 K where it passes 40%. The test's supercell is smaller than the phonons', and has harmonic constants of its own. A large share need not shift an element's mean frequency much.

| T (K) | All atoms of S42 | F | V | Sr |
| --- | --- | --- | --- | --- |
| 300 | 37% | 40% | 31% | 39% |
| 600 | 50% | 55% | 40% | 50% |

The motion is harmonic, so the peaks are symmetric. These values have no error bar of their own. For these phonons DFT's structure of S42 was relaxed afresh in the learned potential, which changed it by 3.5% in volume and up to 0.86 Å in an atom's place. The phonons are those of the result, which can differ from the search's structure too. The potential has no spins, so magnetic order, its heat capacity and its coupling to the lattice are left out. In S42 50% of the rms force at 600 K isn't harmonic, so its values at that temperature and above are rough. For F in S42 40% of the rms force isn't harmonic at 300 K, so that element's motion is rough from there. No separate long-range electric term is added to the phonons, so the splitting of longitudinal from transverse optical modes is missing at Γ and rough near it.

Relaxed in the learned potential, S42 has the same structure as S33 and S4, with no atom over 0.01 Å from its counterpart. So these values are that one structure's, and can't tell those polymorphs apart.
